# Simulated properties of SbWS4F, polymorph S1

The nominal charges in SbWS4F are Sb +3, W +6, S -2 and F -1. A structure search gave the polymorphs and their orderings their names. “The learned potential” is the interatomic potential of that search. Our DFT code, like VASP, is a plane-wave DFT code. These logs supplement a report on the compound, whose other calculations supply the inputs that aren't derived here.

S1, an ordered state, as relaxed in r²SCAN+rVV10 with no U, in fractional coordinates:
P1; a 5.468, b 9.458, c 18.187, α 82.7, β 81.4, γ 90.0
Sb 0.409 0.767 0.477
Sb 0.901 0.461 0.625
Sb 0.515 0.380 0.398
Sb 0.068 0.649 0.293
Sb 0.351 0.192 0.730
Sb 0.876 0.074 0.546
W 0.121 0.921 0.011
W 0.621 0.421 0.011
W 0.121 0.255 0.010
W 0.620 0.754 0.012
W 0.120 0.587 0.012
W 0.621 0.088 0.011
S 0.325 0.214 0.324
S 0.122 0.518 0.415
S 0.886 0.707 0.759
S 0.623 0.917 0.286
S 0.692 0.523 0.277
S 0.959 0.318 0.746
S 0.632 0.133 0.264
S 0.222 0.994 0.662
S 0.911 0.067 0.098
S 0.410 0.900 0.100
S 0.498 0.942 0.923
S 0.998 0.775 0.924
S 0.910 0.398 0.099
S 0.498 0.277 0.923
S 0.639 0.626 0.698
S 0.871 0.847 0.361
S 0.526 0.322 0.608
S 0.899 0.924 0.736
S 0.408 0.233 0.099
S 0.910 0.733 0.100
S 0.998 0.108 0.923
S 0.495 0.609 0.924
S 0.410 0.565 0.100
S 0.998 0.444 0.923
F 0.624 0.864 0.533
F 0.601 0.596 0.501
F 0.196 0.713 0.572
F 0.755 0.129 0.451
F 0.091 0.244 0.523
F 0.146 0.977 0.489
Sb has 3 S/F at 1.95–2.52 Å (uncounted ones from 2.47); W has 6 S at 2.39–2.41 Å; S–S contacts of 2.04–2.11 Å.
By those neighbours, the Sb polyhedra share corners with one another and form isolated groups and chains; the W polyhedra share edges with one another and form sheets. All the bonds between cations and anions together form isolated groups, chains and sheets.

A calculation below may use another cell or other axes, or relax the structure again.

## Charges and bonding of SbWS4F in polymorph S1

It is one ordered structure, in space group P1.

Bader's analysis divides space at the surfaces across which the electron density has no gradient, so that each nucleus has a basin. The basins were found in the density of all electrons, rebuilt from the projector-augmented waves, with the weights of Yu and Trinkle in critic2. The smooth valence density was then added up in them, since a grid can't resolve the cusps at the nuclei.

The cell has 42 atoms, and these vectors in Å, which fix the axes x, y and z and all fractional coordinates: a₁ = (5.4683, 0.0004, 0.0005); a₂ = (-0.0004, 9.4581, 0.0305); a₃ = (-2.7261, -2.3737, 17.8240). The density is that of r²SCAN+rVV10 in VASP at 600 eV, on a 3×2×1 mesh of k-points, and is tabulated on a grid of 80×144×270 points.

```
       N       E                     dE             d eps       ncg     rms          rms(c)
DAV:   1    -0.713088818215E+03   -0.71309E+03   -0.12541E+01  3160   0.201E+01    0.736E+01
DAV:   2    -0.713084986702E+03    0.38315E-02   -0.25032E+00  3440   0.118E+01    0.500E+01
DAV:   3    -0.713061959747E+03    0.23027E-01   -0.12747E+00  3360   0.143E+01    0.104E+01
DAV:   4    -0.713000590461E+03    0.61369E-01   -0.61776E-01  3408   0.660E+00    0.138E+00
DAV:   5    -0.712995958943E+03    0.46315E-02   -0.25857E-01  3472   0.282E+00    0.132E+00
DAV:   6    -0.712996205016E+03   -0.24607E-03   -0.26011E-02  3392   0.905E-01    0.391E-01
DAV:   7    -0.712995636810E+03    0.56821E-03   -0.65841E-03  3336   0.528E-01    0.399E-01
DAV:   8    -0.712995189224E+03    0.44759E-03   -0.27375E-03  3304   0.343E-01    0.227E-01
DAV:   9    -0.712995242798E+03   -0.53574E-04   -0.10938E-03  2928   0.170E-01    0.788E-02
DAV:  10    -0.712995208818E+03    0.33980E-04   -0.23273E-04  2192   0.840E-02    0.303E-02
DAV:  11    -0.712995199706E+03    0.91117E-05   -0.16164E-04  2128   0.870E-02    0.134E-02
DAV:  12    -0.712995203788E+03   -0.40820E-05   -0.46217E-05  1592   0.597E-02
   1 F= -.71299520E+03 E0= -.71299520E+03  d E =-.289933E-71
```

This is critic2's table, with the atoms in order of atomic number. Volumes are in bohr³, each of 0.14818 Å³. The last column has the valence electrons in each basin, and the columns cp, ncp and mult, which label the sites, aren't used. Nor are Pop and Lap, the sums of the whole density and its Laplacian, which the cusps spoil.

```
* Integrated atomic properties
# Integrable properties 1 to 4
# Id   cp   ncp   Name  Z   mult     Volume            Pop             Lap          electrons
  1    1    1      F    9   --   1.04780244E+02  9.77457517E+00  1.28229727E-01  7.76240236E+00
  2    2    2      F    9   --   1.03885881E+02  9.90490627E+00 -1.14802630E-01  7.76728911E+00
  3    3    3      F    9   --   1.13044853E+02  9.68018958E+00 -9.51553120E-03  7.74358069E+00
  4    4    4      F    9   --   1.13885385E+02  9.68845157E+00 -6.12328100E-02  7.74782667E+00
  5    5    5      F    9   --   1.03571751E+02  9.80833487E+00  2.74492110E-02  7.76626014E+00
  6    6    6      F    9   --   1.04668417E+02  9.74333580E+00 -5.45669789E-01  7.76022498E+00
  7    7    7      S    16  --   2.18632748E+02  1.63889669E+01  1.11100793E-01  6.35092099E+00
  8    8    8      S    16  --   1.88961533E+02  1.67092974E+01 -1.96519955E-01  6.78804556E+00
  9    9    9      S    16  --   1.75363421E+02  1.65464357E+01 -7.51293812E-02  5.96018163E+00
  10   10   10     S    16  --   1.78636462E+02  1.63452628E+01  2.06023874E-01  6.04440083E+00
  11   11   11     S    16  --   2.09376102E+02  1.66663256E+01 -1.67332128E-02  6.80756849E+00
  12   12   12     S    16  --   2.09722381E+02  1.67410517E+01  6.63486998E-01  6.81032465E+00
  13   13   13     S    16  --   1.75720159E+02  1.56580514E+01  9.08032495E-02  5.96177070E+00
  14   14   14     S    16  --   1.87022988E+02  1.64395841E+01  6.17670193E-01  6.42417222E+00
  15   15   15     S    16  --   1.44597990E+02  1.63987189E+01  2.79397411E-01  6.70072643E+00
  16   16   16     S    16  --   1.55442247E+02  1.67075092E+01  1.91895897E-02  6.71609880E+00
  17   17   17     S    16  --   1.55191601E+02  1.65841803E+01  1.35818505E-01  6.71625084E+00
  18   18   18     S    16  --   1.45294770E+02  1.63493647E+01  1.80565077E-01  6.70218569E+00
  19   19   19     S    16  --   1.49707701E+02  1.68031901E+01  3.35057969E-01  6.69668246E+00
  20   20   20     S    16  --   1.50928563E+02  1.77496724E+01  9.10140461E-01  6.71571489E+00
  21   21   21     S    16  --   2.18982973E+02  1.62356626E+01  2.11694558E-01  6.35067548E+00
  22   22   22     S    16  --   1.87068326E+02  1.61652856E+01  3.06078747E-01  6.42294642E+00
  23   23   23     S    16  --   1.88541261E+02  1.67046026E+01  2.15970203E-01  6.78460472E+00
  24   24   24     S    16  --   1.78397972E+02  1.73074507E+01 -2.15637057E-01  6.04488295E+00
  25   25   25     S    16  --   1.51158929E+02  1.62107097E+01  3.76917661E-02  6.69376637E+00
  26   26   26     S    16  --   1.44228280E+02  1.67103177E+01  5.14992709E-01  6.72543701E+00
  27   27   27     S    16  --   1.44104035E+02  1.67669239E+01 -1.11664214E-02  6.72548664E+00
  28   28   28     S    16  --   1.50615571E+02  1.62458660E+01  1.57305389E-02  6.69310015E+00
  29   29   29     S    16  --   1.50977289E+02  1.67390071E+01  3.40367192E-03  6.71552823E+00
  30   30   30     S    16  --   1.50041481E+02  1.70607908E+01 -6.40701643E-01  6.69747398E+00
  31   31   31     Sb   51  --   1.28907604E+02  4.70581333E+01 -1.13142881E-01  1.28907720E+01
  32   32   32     Sb   51  --   1.62237334E+02  4.85721815E+01 -6.10643865E-03  1.36484292E+01
  33   33   33     Sb   51  --   1.62363337E+02  4.79836489E+01 -3.25663617E-02  1.36480185E+01
  34   34   34     Sb   51  --   1.86343573E+02  4.78795320E+01 -3.24989260E-01  1.37864536E+01
  35   35   35     Sb   51  --   1.86704781E+02  4.91263120E+01 -1.09823623E+00  1.37869043E+01
  36   36   36     Sb   51  --   1.28744795E+02  4.71665350E+01 -2.82944292E-01  1.28898536E+01
  37   37   37     W    74  --   8.59505890E+01  7.02795127E+01 -5.73045462E-01  1.25941286E+01
  38   38   38     W    74  --   8.59531429E+01  6.91516010E+01 -4.57710595E-01  1.25895958E+01
  39   39   39     W    74  --   8.57835251E+01  6.84483056E+01 -4.21911932E-01  1.25904338E+01
  40   40   40     W    74  --   8.62257394E+01  6.77053164E+01  1.83899934E-01  1.25942488E+01
  41   41   41     W    74  --   8.57845459E+01  6.65531349E+01  3.06393218E-01  1.25903599E+01
  42   42   42     W    74  --   8.62219230E+01  6.90727341E+01 -3.03026520E-01  1.25942789E+01
------------------------------------------------------------------------------------------------
  Sum                            6.22377220E+03  1.15583097E+03 -1.53185797E-11  3.60000007E+02
```

critic2 took 13.8 s, reading the grids included, with 16 threads (AMD EPYC).

The basins hold 360.000 of the cell's 360 valence electrons, and fill 922.27 of its 922.27 Å³. An atom's charge is the valence count that the calculation gives it, less the electrons N in its basin. Its radius is that of a sphere of the basin's volume.

| Site | Atoms | Fractional position | Valence | N | Charge (e) | Volume (Å³) | Radius (Å) |
| --- | --- | --- | --- | --- | --- | --- | --- |
| Sb1 | 1 | 0.591 0.233 0.477 | 15 | 12.891 | +2.109 | 19.10 | 1.66 |
| Sb2 | 1 | 0.099 0.539 0.625 | 15 | 13.648 | +1.352 | 24.04 | 1.79 |
| Sb3 | 1 | 0.485 0.620 0.398 | 15 | 13.648 | +1.352 | 24.06 | 1.79 |
| Sb4 | 1 | 0.932 0.351 0.293 | 15 | 13.787 | +1.213 | 27.61 | 1.88 |
| Sb5 | 1 | 0.649 0.808 0.730 | 15 | 13.787 | +1.213 | 27.67 | 1.88 |
| Sb6 | 1 | 0.124 0.926 0.546 | 15 | 12.890 | +2.110 | 19.08 | 1.66 |
| W1 | 1 | 0.879 0.079 0.011 | 14 | 12.594 | +1.406 | 12.74 | 1.45 |
| W2 | 1 | 0.380 0.579 0.011 | 14 | 12.590 | +1.410 | 12.74 | 1.45 |
| W3 | 1 | 0.879 0.745 0.010 | 14 | 12.590 | +1.410 | 12.71 | 1.45 |
| W4 | 1 | 0.380 0.246 0.012 | 14 | 12.594 | +1.406 | 12.78 | 1.45 |
| W5 | 1 | 0.880 0.413 0.012 | 14 | 12.590 | +1.410 | 12.71 | 1.45 |
| W6 | 1 | 0.379 0.912 0.011 | 14 | 12.594 | +1.406 | 12.78 | 1.45 |
| S1 | 1 | 0.675 0.786 0.324 | 6 | 6.351 | -0.351 | 32.40 | 1.98 |
| S2 | 1 | 0.878 0.482 0.415 | 6 | 6.788 | -0.788 | 28.00 | 1.88 |
| S3 | 1 | 0.114 0.293 0.759 | 6 | 5.960 | +0.040 | 25.99 | 1.84 |
| S4 | 1 | 0.377 0.083 0.286 | 6 | 6.044 | -0.044 | 26.47 | 1.85 |
| S5 | 1 | 0.308 0.477 0.277 | 6 | 6.808 | -0.808 | 31.03 | 1.95 |
| S6 | 1 | 0.041 0.682 0.746 | 6 | 6.810 | -0.810 | 31.08 | 1.95 |
| S7 | 1 | 0.368 0.867 0.264 | 6 | 5.962 | +0.038 | 26.04 | 1.84 |
| S8 | 1 | 0.778 0.006 0.662 | 6 | 6.424 | -0.424 | 27.71 | 1.88 |
| S9 | 1 | 0.089 0.933 0.098 | 6 | 6.701 | -0.701 | 21.43 | 1.72 |
| S10 | 1 | 0.590 0.100 0.100 | 6 | 6.716 | -0.716 | 23.03 | 1.77 |
| S11 | 1 | 0.502 0.058 0.923 | 6 | 6.716 | -0.716 | 23.00 | 1.76 |
| S12 | 1 | 0.002 0.225 0.924 | 6 | 6.702 | -0.702 | 21.53 | 1.73 |
| S13 | 1 | 0.090 0.602 0.099 | 6 | 6.697 | -0.697 | 22.18 | 1.74 |
| S14 | 1 | 0.502 0.723 0.923 | 6 | 6.716 | -0.716 | 22.37 | 1.75 |
| S15 | 1 | 0.361 0.374 0.698 | 6 | 6.351 | -0.351 | 32.45 | 1.98 |
| S16 | 1 | 0.129 0.153 0.361 | 6 | 6.423 | -0.423 | 27.72 | 1.88 |
| S17 | 1 | 0.474 0.678 0.608 | 6 | 6.785 | -0.785 | 27.94 | 1.88 |
| S18 | 1 | 0.101 0.076 0.736 | 6 | 6.045 | -0.045 | 26.44 | 1.85 |
| S19 | 1 | 0.592 0.767 0.099 | 6 | 6.694 | -0.694 | 22.40 | 1.75 |
| S20 | 1 | 0.090 0.267 0.100 | 6 | 6.725 | -0.725 | 21.37 | 1.72 |
| S21 | 1 | 0.002 0.892 0.923 | 6 | 6.726 | -0.726 | 21.35 | 1.72 |
| S22 | 1 | 0.505 0.391 0.924 | 6 | 6.693 | -0.693 | 22.32 | 1.75 |
| S23 | 1 | 0.590 0.435 0.100 | 6 | 6.715 | -0.715 | 22.37 | 1.75 |
| S24 | 1 | 0.002 0.556 0.923 | 6 | 6.697 | -0.697 | 22.23 | 1.74 |
| F1 | 1 | 0.376 0.136 0.533 | 7 | 7.762 | -0.762 | 15.53 | 1.55 |
| F2 | 1 | 0.399 0.404 0.501 | 7 | 7.767 | -0.767 | 15.39 | 1.54 |
| F3 | 1 | 0.804 0.287 0.572 | 7 | 7.744 | -0.744 | 16.75 | 1.59 |
| F4 | 1 | 0.245 0.871 0.451 | 7 | 7.748 | -0.748 | 16.88 | 1.59 |
| F5 | 1 | 0.909 0.756 0.523 | 7 | 7.766 | -0.766 | 15.35 | 1.54 |
| F6 | 1 | 0.854 0.023 0.489 | 7 | 7.760 | -0.760 | 15.51 | 1.55 |

For an error bar the charges were found again in r²SCAN with lighter settings: 500 eV, a 2×2×1 mesh, a grid of 72×120×216 points and no rVV10.

```
* Integrated atomic properties
# Integrable properties 1 to 4
# Id   cp   ncp   Name  Z   mult     Volume            Pop             Lap          electrons
  1    1    1      F    9   --   1.05074040E+02  9.87043568E+00 -1.18833941E-01  7.76408615E+00
  2    2    2      F    9   --   1.03567205E+02  9.71061780E+00 -2.40663324E-02  7.76598334E+00
  3    3    3      F    9   --   1.13052173E+02  9.63519459E+00 -8.79993678E-01  7.74338339E+00
  4    4    4      F    9   --   1.13726018E+02  9.59707469E+00 -2.82954016E+00  7.74680747E+00
  5    5    5      F    9   --   1.03320219E+02  9.71532806E+00 -9.83926495E-01  7.76541751E+00
  6    6    6      F    9   --   1.04901509E+02  9.64346179E+00  1.39989750E-01  7.76205566E+00
  7    7    7      S    16  --   2.19077375E+02  1.61416945E+01  4.45867592E-02  6.34841972E+00
  8    8    8      S    16  --   1.89316680E+02  1.63785358E+01  1.32241395E+00  6.79064736E+00
  9    9    9      S    16  --   1.74849727E+02  1.66741293E+01 -6.90629062E-01  5.95907125E+00
  10   10   10     S    16  --   1.77971587E+02  1.72477566E+01 -4.90720216E-01  6.04218644E+00
  11   11   11     S    16  --   2.09218199E+02  1.70930131E+01 -5.20948113E-01  6.80788457E+00
  12   12   12     S    16  --   2.09510093E+02  1.95289162E+01  2.04740669E-01  6.80995473E+00
  13   13   13     S    16  --   1.75131779E+02  1.61337912E+01 -6.16232547E-01  5.96123968E+00
  14   14   14     S    16  --   1.87178294E+02  1.75369586E+01 -6.44734904E-01  6.42487257E+00
  15   15   15     S    16  --   1.44502436E+02  1.67392586E+01 -6.90444608E-01  6.69908785E+00
  16   16   16     S    16  --   1.55288341E+02  1.61480929E+01  3.91470387E-01  6.71418204E+00
  17   17   17     S    16  --   1.55119013E+02  1.66541637E+01  1.25416877E-01  6.71424018E+00
  18   18   18     S    16  --   1.44974880E+02  1.68460093E+01  6.46652365E-01  6.70015385E+00
  19   19   19     S    16  --   1.49501886E+02  1.60086118E+01 -1.12907990E-01  6.69483716E+00
  20   20   20     S    16  --   1.50779102E+02  1.67079972E+01 -2.81921070E-01  6.71365147E+00
  21   21   21     S    16  --   2.19222371E+02  1.78538459E+01  1.03172784E-01  6.34879171E+00
  22   22   22     S    16  --   1.87466266E+02  1.61546678E+01  1.67843054E-01  6.42500467E+00
  23   23   23     S    16  --   1.88936795E+02  1.64097035E+01 -1.38751034E-01  6.78756709E+00
  24   24   24     S    16  --   1.77860627E+02  1.67520572E+01  1.77426386E+00  6.04318479E+00
  25   25   25     S    16  --   1.51001736E+02  1.64204979E+01 -4.10785132E-01  6.69201683E+00
  26   26   26     S    16  --   1.43921407E+02  1.61761673E+01  7.74797018E-01  6.72314141E+00
  27   27   27     S    16  --   1.43847065E+02  1.69318607E+01 -1.16633771E+00  6.72313867E+00
  28   28   28     S    16  --   1.50576768E+02  1.62594117E+01 -3.75716262E-01  6.69154827E+00
  29   29   29     S    16  --   1.50803828E+02  1.61064379E+01  2.98515587E-01  6.71358562E+00
  30   30   30     S    16  --   1.49787614E+02  1.61779396E+01 -4.63300753E-01  6.69542066E+00
  31   31   31     Sb   51  --   1.28688219E+02  4.84308821E+01  2.57825293E-01  1.28863893E+01
  32   32   32     Sb   51  --   1.62420893E+02  5.09409971E+01  6.09779928E-01  1.36517615E+01
  33   33   33     Sb   51  --   1.62437956E+02  4.88202199E+01  2.11360019E-01  1.36513349E+01
  34   34   34     Sb   51  --   1.86579240E+02  4.99244231E+01 -3.29338803E-01  1.37854623E+01
  35   35   35     Sb   51  --   1.86776443E+02  4.84445718E+01  4.36456528E-01  1.37857459E+01
  36   36   36     Sb   51  --   1.28550461E+02  6.17845251E+01  3.19167450E+00  1.28856094E+01
  37   37   37     W    74  --   8.64414728E+01  6.56347196E+01  4.30490986E-01  1.25992035E+01
  38   38   38     W    74  --   8.64405258E+01  6.54620998E+01  1.01023787E-01  1.25940890E+01
  39   39   39     W    74  --   8.62688103E+01  6.74997806E+01  1.29252679E-02  1.25954231E+01
  40   40   40     W    74  --   8.67100449E+01  6.52273744E+01  2.44238525E-01  1.25989078E+01
  41   41   41     W    74  --   8.62626798E+01  6.54989007E+01 -5.97289992E-02  1.25951508E+01
  42   42   42     W    74  --   8.67104264E+01  6.63141887E+01  3.39219913E-01  1.25993609E+01
------------------------------------------------------------------------------------------------
  Sum                            6.22377220E+03  1.16323631E+03 -1.03616005E-11  3.60000000E+02
```

critic2 took 5.9 s, reading the grids included, with 16 threads (AMD EPYC).

Then they were found with those settings in the hybrid HSE06.

```
       N       E                     dE             d eps       ncg     rms          rms(c)
DAV:   1    -0.309685080379E+03   -0.30969E+03   -0.93826E+00  2848   0.126E+01    0.111E+02
DAV:   2    -0.309791072427E+03   -0.10599E+00   -0.10193E+00  3344   0.718E+00    0.110E+02
DAV:   3    -0.309773861970E+03    0.17210E-01   -0.11362E-01  3152   0.156E+00    0.953E+01
DAV:   4    -0.309767453894E+03    0.64081E-02   -0.27316E-02  2864   0.746E-01    0.746E+01
DAV:   5    -0.309764358869E+03    0.30950E-02   -0.62415E-03  2000   0.469E-01    0.564E+01
DAV:   6    -0.309762644473E+03    0.17144E-02   -0.20006E-03  1464   0.525E-01    0.422E+01
DAV:   7    -0.309762098053E+03    0.54642E-03   -0.42706E-03  1576   0.529E-01    0.316E+01
DAV:   8    -0.309761994529E+03    0.10352E-03   -0.26579E-03  1448   0.530E-01    0.237E+01
DAV:   9    -0.309762117799E+03   -0.12327E-03   -0.26925E-03  1416   0.520E-01    0.179E+01
DAV:  10    -0.309762329389E+03   -0.21159E-03   -0.25357E-03  1384   0.477E-01    0.136E+01
DAV:  11    -0.309762435863E+03   -0.10647E-03   -0.96429E-04  1288   0.443E-01    0.102E+01
DAV:  12    -0.309762523505E+03   -0.87642E-04   -0.87476E-04  1240   0.431E-01    0.763E+00
DAV:  13    -0.309762604083E+03   -0.80579E-04   -0.81285E-04  1240   0.403E-01    0.573E+00
DAV:  14    -0.309762674156E+03   -0.70073E-04   -0.71334E-04  1192   0.391E-01
   1 F= -.30976267E+03 E0= -.30976267E+03  d E =-.121596E-51
```

```
* Integrated atomic properties
# Integrable properties 1 to 4
# Id   cp   ncp   Name  Z   mult     Volume            Pop             Lap          electrons
  1    1    1      F    9   --   1.05428255E+02  9.88107663E+00 -7.51939417E-02  7.77530868E+00
  2    2    2      F    9   --   1.03871111E+02  9.72265074E+00 -4.82788904E-02  7.77816775E+00
  3    3    3      F    9   --   1.13544695E+02  9.64669821E+00 -8.73740068E-01  7.75529560E+00
  4    4    4      F    9   --   1.14186844E+02  9.60840374E+00 -2.93381531E+00  7.75850578E+00
  5    5    5      F    9   --   1.03616849E+02  9.72734923E+00 -8.90317628E-01  7.77756794E+00
  6    6    6      F    9   --   1.05259910E+02  9.65440516E+00  1.77410855E-01  7.77343911E+00
  7    7    7      S    16  --   2.19541531E+02  1.61479348E+01  2.79999157E-02  6.35539909E+00
  8    8    8      S    16  --   1.90136674E+02  1.63983070E+01  1.34506485E+00  6.81067873E+00
  9    9    9      S    16  --   1.75107421E+02  1.66808177E+01 -6.09745027E-01  5.96641148E+00
  10   10   10     S    16  --   1.78088198E+02  1.72516661E+01 -4.98155781E-01  6.04661463E+00
  11   11   11     S    16  --   2.10065690E+02  1.71122927E+01 -4.21300832E-01  6.82763402E+00
  12   12   12     S    16  --   2.10367973E+02  1.95483508E+01  2.85628478E-01  6.82989377E+00
  13   13   13     S    16  --   1.75424433E+02  1.61408877E+01 -5.97441642E-01  5.96885085E+00
  14   14   14     S    16  --   1.87604036E+02  1.75453209E+01 -4.09904031E-01  6.43387125E+00
  15   15   15     S    16  --   1.44128464E+02  1.67364977E+01 -6.94659248E-01  6.69552921E+00
  16   16   16     S    16  --   1.54918008E+02  1.61454017E+01  3.77192853E-01  6.71075844E+00
  17   17   17     S    16  --   1.54751651E+02  1.66515128E+01  1.07106623E-01  6.71084453E+00
  18   18   18     S    16  --   1.44599975E+02  1.68430892E+01  5.63892039E-01  6.69643390E+00
  19   19   19     S    16  --   1.49102930E+02  1.60055645E+01 -1.10019252E-01  6.69105805E+00
  20   20   20     S    16  --   1.50421690E+02  1.67057359E+01 -2.55879515E-01  6.71063075E+00
  21   21   21     S    16  --   2.19694613E+02  1.78601826E+01  1.08514835E-01  6.35593058E+00
  22   22   22     S    16  --   1.87838952E+02  1.61628526E+01  1.86015915E-01  6.43377926E+00
  23   23   23     S    16  --   1.89741663E+02  1.64293097E+01 -1.70019930E-01  6.80745541E+00
  24   24   24     S    16  --   1.77950492E+02  1.67559144E+01  1.86702353E+00  6.04768576E+00
  25   25   25     S    16  --   1.50549141E+02  1.64171524E+01 -3.82079614E-01  6.68789594E+00
  26   26   26     S    16  --   1.43538608E+02  1.61740553E+01  7.39076592E-01  6.72027246E+00
  27   27   27     S    16  --   1.43457585E+02  1.69298494E+01 -1.30275348E+00  6.72032794E+00
  28   28   28     S    16  --   1.50129739E+02  1.62560044E+01 -3.65980481E-01  6.68736934E+00
  29   29   29     S    16  --   1.50446116E+02  1.61041227E+01  3.03268283E-01  6.71052575E+00
  30   30   30     S    16  --   1.49375561E+02  1.61748556E+01 -4.73094412E-01  6.69159348E+00
  31   31   31     Sb   51  --   1.27502251E+02  4.83958453E+01  1.36817237E-01  1.28524333E+01
  32   32   32     Sb   51  --   1.61248281E+02  5.09067648E+01  6.16549909E-01  1.36181934E+01
  33   33   33     Sb   51  --   1.61250522E+02  4.87856554E+01  1.82271009E-01  1.36174824E+01
  34   34   34     Sb   51  --   1.85573378E+02  4.98962161E+01 -2.52692775E-01  1.37579091E+01
  35   35   35     Sb   51  --   1.85777091E+02  4.84160870E+01  4.04857158E-01  1.37580369E+01
  36   36   36     Sb   51  --   1.27371857E+02  6.17498337E+01  2.91632870E+00  1.28517942E+01
  37   37   37     W    74  --   8.69990608E+01  6.56402492E+01  4.12693875E-01  1.26037523E+01
  38   38   38     W    74  --   8.69992208E+01  6.54675337E+01  9.24909912E-02  1.25984639E+01
  39   39   39     W    74  --   8.68283038E+01  6.75044695E+01  2.27939835E-02  1.26001386E+01
  40   40   40     W    74  --   8.72533077E+01  6.52313135E+01  2.28476016E-01  1.26029811E+01
  41   41   41     W    74  --   8.68303181E+01  6.55051170E+01 -6.59808525E-02  1.26000928E+01
  42   42   42     W    74  --   8.72498071E+01  6.63186948E+01  3.29579060E-01  1.26029928E+01
------------------------------------------------------------------------------------------------
  Sum                            6.22377220E+03  1.16323604E+03 -1.46183621E-11  3.60000000E+02
```

The error bar is the root of the sum of the squares of the two changes in each element's mean. It covers the settings and the choice between these two functionals, and not the choice of how to divide space.

| Element | First run (e) | Lighter settings (e) | HSE06 (e) | ± |
| --- | --- | --- | --- | --- |
| Sb | +1.558 | +1.559 | +1.591 | 0.032 |
| W | +1.408 | +1.403 | +1.399 | 0.007 |
| S | -0.552 | -0.551 | -0.555 | 0.004 |
| F | -0.758 | -0.758 | -0.770 | 0.012 |

Hirshfeld's rule divides space otherwise. It shares the density at each point among the atoms in proportion to their free, neutral densities, and usually gives smaller charges. Here it was applied to the smooth valence density of the first run.

```
* Integrated atomic properties
# Integrable properties 1 to 4
# Id   cp   ncp   Name  Z   mult     Volume            Pop             Lap          electrons
  1    1    1      F    9   --   7.18078968E+01  9.23659499E+00 -2.14631704E+00  7.22039826E+00
  2    2    2      F    9   --   7.14971683E+01  9.39004649E+00 -2.02281837E+00  7.24870745E+00
  3    3    3      F    9   --   7.82237476E+01  9.18543326E+00 -1.93058069E+00  7.24489432E+00
  4    4    4      F    9   --   7.82193981E+01  9.18924945E+00 -1.93383654E+00  7.24466529E+00
  5    5    5      F    9   --   7.14491602E+01  9.29454942E+00 -2.01937061E+00  7.24874394E+00
  6    6    6      F    9   --   7.18711116E+01  9.20762192E+00 -2.14303291E+00  7.22047957E+00
  7    7    7      S    16  --   1.98917459E+02  1.61260985E+01 -2.58823049E-01  6.08837660E+00
  8    8    8      S    16  --   1.54342691E+02  1.60889560E+01 -6.27966524E-01  6.16855338E+00
  9    9    9      S    16  --   1.75530478E+02  1.65576152E+01 -7.36079785E-03  5.97150489E+00
  10   10   10     S    16  --   1.71144594E+02  1.63049143E+01 -1.31607848E-01  6.00433774E+00
  11   11   11     S    16  --   1.70725604E+02  1.60737491E+01 -6.53270209E-01  6.21557556E+00
  12   12   12     S    16  --   1.70711512E+02  1.61456832E+01 -6.55122769E-01  6.21553800E+00
  13   13   13     S    16  --   1.75670018E+02  1.56676803E+01  2.50878886E-04  5.97154308E+00
  14   14   14     S    16  --   1.66366022E+02  1.60956023E+01 -3.57596965E-01  6.08084260E+00
  15   15   15     S    16  --   1.28341434E+02  1.57569017E+01 -3.54610909E-01  6.05924631E+00
  16   16   16     S    16  --   1.35140415E+02  1.60545500E+01 -3.97318445E-01  6.06357284E+00
  17   17   17     S    16  --   1.35152484E+02  1.59311190E+01 -3.92337089E-01  6.06361305E+00
  18   18   18     S    16  --   1.28208212E+02  1.57061390E+01 -3.53350361E-01  6.05928436E+00
  19   19   19     S    16  --   1.33295820E+02  1.61627985E+01 -3.65229510E-01  6.05668043E+00
  20   20   20     S    16  --   1.31858609E+02  1.70949619E+01 -4.24399907E-01  6.06145160E+00
  21   21   21     S    16  --   1.98884367E+02  1.59730374E+01 -2.50904705E-01  6.08837309E+00
  22   22   22     S    16  --   1.66420016E+02  1.58224845E+01 -3.59258091E-01  6.08080080E+00
  23   23   23     S    16  --   1.54310654E+02  1.60872434E+01 -6.25994098E-01  6.16809339E+00
  24   24   24     S    16  --   1.71127667E+02  1.72666200E+01 -1.35407320E-01  6.00433720E+00
  25   25   25     S    16  --   1.34477639E+02  1.55724796E+01 -3.39028450E-01  6.05589069E+00
  26   26   26     S    16  --   1.25753144E+02  1.60488829E+01 -4.20436786E-01  6.06447390E+00
  27   27   27     S    16  --   1.25716193E+02  1.61054029E+01 -4.18282901E-01  6.06442691E+00
  28   28   28     S    16  --   1.34575320E+02  1.56083225E+01 -3.40804969E-01  6.05590269E+00
  29   29   29     S    16  --   1.31811600E+02  1.60845120E+01 -4.06871990E-01  6.06148863E+00
  30   30   30     S    16  --   1.33221607E+02  1.64195759E+01 -3.68369145E-01  6.05663872E+00
  31   31   31     Sb   51  --   2.22286624E+02  4.85958502E+01  5.37275919E+00  1.44393522E+01
  32   32   32     Sb   51  --   2.29618852E+02  4.95474794E+01  1.71765722E+00  1.46227891E+01
  33   33   33     Sb   51  --   2.29505926E+02  4.89590768E+01  1.72188550E+00  1.46225042E+01
  34   34   34     Sb   51  --   2.49082600E+02  4.87808512E+01  1.10091626E+00  1.46865925E+01
  35   35   35     Sb   51  --   2.49036101E+02  5.00270860E+01  1.10587657E+00  1.46864927E+01
  36   36   36     Sb   51  --   2.22227229E+02  4.87053630E+01  5.37405422E+00  1.44395996E+01
  37   37   37     W    74  --   1.21542789E+02  7.15710703E+01  7.31042975E-01  1.38849399E+01
  38   38   38     W    74  --   1.21286202E+02  7.04427430E+01  7.45215025E-01  1.38799521E+01
  39   39   39     W    74  --   1.21335691E+02  6.97423322E+01  7.42656488E-01  1.38837142E+01
  40   40   40     W    74  --   1.20882051E+02  6.89928043E+01  7.42295521E-01  1.38809367E+01
  41   41   41     W    74  --   1.21324907E+02  6.78472347E+01  7.38844719E-01  1.38837090E+01
  42   42   42     W    74  --   1.20871190E+02  7.03602519E+01  7.46854447E-01  1.38809897E+01
------------------------------------------------------------------------------------------------
  Sum                            6.22377220E+03  1.15583097E+03  1.92483030E-10  3.60000007E+02
```

critic2 took 19.1 s, reading the grids included, with 16 threads (AMD EPYC).

| Element | Valence | Mean N | Hirshfeld charge (e) | Bader charge (e) |
| --- | --- | --- | --- | --- |
| Sb | 15 | 14.583 | +0.417 | +1.558 |
| W | 14 | 13.882 | +0.118 | +1.408 |
| S | 6 | 6.074 | -0.074 | -0.552 |
| F | 7 | 7.238 | -0.238 | -0.758 |

The nominal charges are oxidation states that were assumed with the composition, and not calculated, so they need not be this structure's. Against them the mean Bader charges are Sb +1.56 for +3 (52%), W +1.41 for +6 (23%), S -0.55 for -2 (28%) and F -0.76 for -1 (76%).

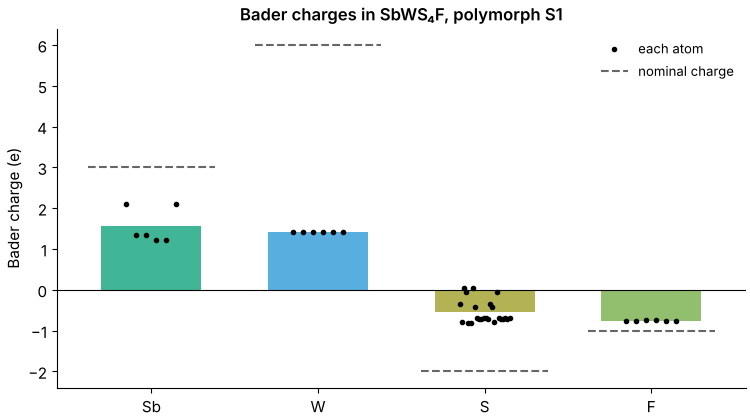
The Bader charge of each atom (dots) and each element's mean (bars), with the assumed nominal charges (dashed).

Neighbours are pairs with no third atom in the sphere that they span, and within 1.2 times either atom's nearest distance, with each distance scaled by the two covalent radii. A contact with under a fifth of the density of the densest one between the same elements is left out, as is one whose line dips twice. Along each pair's straight line the density of all electrons was interpolated, and its least value found. That lies close to the bond critical point of an unbent bond. It is low where closed shells touch, and higher where electrons are shared. Its place divides the distance into two radii.

| Pair | Distance (Å) | In the cell | Least density (e/Å³) | First radius (Å) | Second radius (Å) |
| --- | --- | --- | --- | --- | --- |
| S4–S7 | 2.036 | 1 | 1.060 | 1.02 | 1.02 |
| S18–S3 | 2.036 | 1 | 1.060 | 1.02 | 1.02 |
| S1–S7 | 2.067 | 1 | 0.999 | 1.03 | 1.03 |
| S15–S3 | 2.068 | 1 | 0.999 | 1.03 | 1.03 |
| S16–S4 | 2.111 | 1 | 0.925 | 1.06 | 1.06 |
| S18–S8 | 2.111 | 1 | 0.925 | 1.06 | 1.06 |
| Sb1–F3 | 1.947 | 1 | 0.816 | 1.01 | 0.93 |
| Sb6–F4 | 1.947 | 1 | 0.819 | 0.99 | 0.95 |
| Sb1–F2 | 1.961 | 1 | 0.788 | 1.00 | 0.96 |
| Sb6–F5 | 1.961 | 1 | 0.786 | 1.02 | 0.94 |
| Sb1–F1 | 1.969 | 1 | 0.763 | 1.02 | 0.95 |
| Sb6–F6 | 1.969 | 1 | 0.761 | 1.02 | 0.95 |
| W1–S9 | 2.395 | 1 | 0.654 | 1.17 | 1.22 |
| W1–S12 | 2.395 | 1 | 0.654 | 1.17 | 1.22 |
| W2–S19 | 2.399 | 1 | 0.649 | 1.18 | 1.22 |
| W2–S22 | 2.399 | 1 | 0.648 | 1.18 | 1.22 |
| W3–S9 | 2.399 | 1 | 0.649 | 1.18 | 1.22 |
| W5–S12 | 2.399 | 1 | 0.649 | 1.18 | 1.22 |
| W3–S19 | 2.400 | 1 | 0.649 | 1.18 | 1.22 |
| W3–S24 | 2.400 | 1 | 0.647 | 1.18 | 1.22 |
| W5–S13 | 2.400 | 1 | 0.647 | 1.18 | 1.22 |
| W5–S22 | 2.400 | 1 | 0.649 | 1.18 | 1.22 |
| W3–S21 | 2.403 | 1 | 0.641 | 1.18 | 1.23 |
| W3–S13 | 2.403 | 1 | 0.645 | 1.18 | 1.23 |
| W4–S12 | 2.403 | 1 | 0.643 | 1.18 | 1.23 |
| W4–S22 | 2.403 | 1 | 0.645 | 1.18 | 1.23 |
| W5–S20 | 2.403 | 1 | 0.641 | 1.18 | 1.23 |
| W5–S24 | 2.403 | 1 | 0.644 | 1.18 | 1.23 |
| W6–S19 | 2.403 | 1 | 0.645 | 1.18 | 1.23 |
| W6–S9 | 2.403 | 1 | 0.642 | 1.18 | 1.23 |
| W3–S14 | 2.404 | 1 | 0.642 | 1.18 | 1.23 |
| W5–S23 | 2.404 | 1 | 0.642 | 1.18 | 1.23 |
| W1–S21 | 2.405 | 1 | 0.640 | 1.18 | 1.23 |
| W1–S10 | 2.405 | 1 | 0.640 | 1.18 | 1.23 |
| W1–S20 | 2.405 | 1 | 0.640 | 1.18 | 1.23 |
| W1–S11 | 2.405 | 1 | 0.640 | 1.18 | 1.23 |
| W2–S13 | 2.405 | 1 | 0.640 | 1.18 | 1.23 |
| W2–S24 | 2.405 | 1 | 0.640 | 1.18 | 1.23 |
| W4–S10 | 2.405 | 1 | 0.639 | 1.18 | 1.23 |
| W6–S11 | 2.405 | 1 | 0.639 | 1.18 | 1.23 |
| W2–S23 | 2.406 | 1 | 0.639 | 1.18 | 1.23 |
| W2–S14 | 2.406 | 1 | 0.639 | 1.18 | 1.23 |
| W4–S11 | 2.406 | 1 | 0.638 | 1.18 | 1.23 |
| W4–S23 | 2.406 | 1 | 0.639 | 1.18 | 1.23 |
| W4–S20 | 2.406 | 1 | 0.636 | 1.18 | 1.23 |
| W6–S10 | 2.406 | 1 | 0.638 | 1.18 | 1.23 |
| W6–S21 | 2.406 | 1 | 0.636 | 1.18 | 1.23 |
| W6–S14 | 2.406 | 1 | 0.639 | 1.18 | 1.23 |
| Sb4–S5 | 2.449 | 1 | 0.575 | 1.18 | 1.27 |
| Sb5–S6 | 2.449 | 1 | 0.575 | 1.18 | 1.27 |
| Sb4–S2 | 2.451 | 1 | 0.575 | 1.18 | 1.27 |
| Sb5–S17 | 2.451 | 1 | 0.575 | 1.18 | 1.27 |
| Sb3–S5 | 2.485 | 1 | 0.538 | 1.19 | 1.29 |
| Sb2–S6 | 2.486 | 1 | 0.537 | 1.19 | 1.29 |
| Sb2–S15 | 2.501 | 1 | 0.545 | 1.20 | 1.30 |
| Sb3–S1 | 2.501 | 1 | 0.544 | 1.20 | 1.30 |
| Sb2–S17 | 2.511 | 1 | 0.516 | 1.21 | 1.31 |
| Sb3–S2 | 2.512 | 1 | 0.515 | 1.21 | 1.31 |
| Sb4–S16 | 2.525 | 1 | 0.514 | 1.21 | 1.31 |
| Sb5–S8 | 2.525 | 1 | 0.514 | 1.21 | 1.31 |
| W3–W5 | 3.146 | 1 | 0.263 | 1.57 | 1.57 |
| W1–W6 | 3.151 | 1 | 0.261 | 1.58 | 1.58 |
| W1–W4 | 3.151 | 1 | 0.261 | 1.58 | 1.58 |
| W2–W6 | 3.151 | 1 | 0.261 | 1.58 | 1.58 |
| W2–W4 | 3.151 | 1 | 0.261 | 1.58 | 1.58 |
| W2–W3 | 3.152 | 1 | 0.261 | 1.58 | 1.58 |
| W2–W5 | 3.153 | 1 | 0.261 | 1.58 | 1.58 |
| W1–W3 | 3.156 | 1 | 0.260 | 1.58 | 1.58 |
| W1–W5 | 3.156 | 1 | 0.260 | 1.58 | 1.58 |
| W2–W5 | 3.156 | 1 | 0.260 | 1.58 | 1.58 |
| W3–W6 | 3.156 | 1 | 0.260 | 1.58 | 1.58 |
| W4–W6 | 3.156 | 1 | 0.259 | 1.58 | 1.58 |
| W4–W5 | 3.156 | 1 | 0.260 | 1.58 | 1.58 |
| W2–W3 | 3.157 | 1 | 0.260 | 1.58 | 1.58 |
| W3–W6 | 3.158 | 1 | 0.259 | 1.58 | 1.58 |
| W4–W5 | 3.158 | 1 | 0.259 | 1.58 | 1.58 |
| W1–W6 | 3.162 | 1 | 0.259 | 1.58 | 1.58 |
| W1–W4 | 3.162 | 1 | 0.259 | 1.58 | 1.58 |

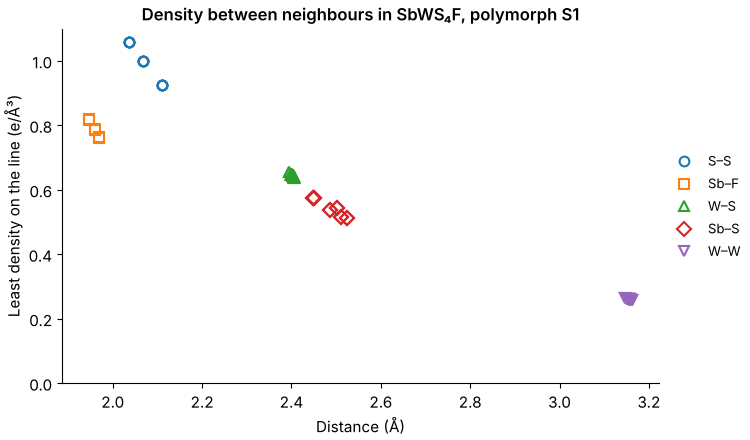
The least electron density on the straight line between each pair of neighbours, against their distance.

This is the density in e/Å³ along the densest contact of each pair of elements, against the share of the way from the first atom to the second.

| Share | S–S, 2.04 Å | Sb–F, 1.95 Å | W–S, 2.40 Å | Sb–S, 2.45 Å | W–W, 3.15 Å |
| --- | --- | --- | --- | --- | --- |
| 0.15 | 15.7 | 38.3 | 41.7 | 27.6 | 13.8 |
| 0.20 | 4.07 | 25.1 | 13 | 13.5 | 5.06 |
| 0.25 | 1.79 | 13.9 | 6 | 5.24 | 1.97 |
| 0.30 | 1.39 | 6.59 | 2.94 | 2.1 | 0.842 |
| 0.35 | 1.25 | 3.09 | 1.52 | 1.04 | 0.455 |
| 0.40 | 1.15 | 1.59 | 0.919 | 0.692 | 0.32 |
| 0.45 | 1.09 | 1 | 0.698 | 0.585 | 0.274 |
| 0.50 | 1.06 | 0.824 | 0.655 | 0.582 | 0.263 |
| 0.55 | 1.08 | 0.865 | 0.714 | 0.64 | 0.274 |
| 0.60 | 1.14 | 1.1 | 0.841 | 0.755 | 0.32 |
| 0.65 | 1.24 | 1.58 | 1.02 | 0.917 | 0.455 |
| 0.70 | 1.37 | 2.41 | 1.22 | 1.11 | 0.842 |
| 0.75 | 1.77 | 3.82 | 1.43 | 1.32 | 1.97 |
| 0.80 | 4.05 | 6.08 | 2.13 | 1.94 | 5.06 |
| 0.85 | 15.7 | 9.21 | 7.4 | 6.6 | 13.8 |

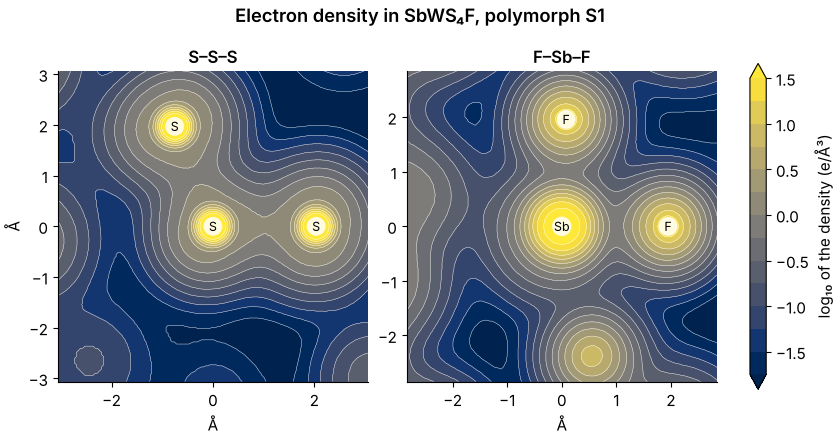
The density of all electrons in planes through S–S–S and F–Sb–F, with contours a quarter of a decade apart. Atoms within 0.35 Å of a plane are labelled.

The electron localisation function, ELF, is near 1 where electrons pair, 0.5 in a uniform gas, and near 0 between closed shells. It was found from the smooth valence orbitals on a grid of 36×60×112 points, so it is only qualitative near a nucleus, and means nothing inside the cores. These are its values along the same lines.

| Share | S–S | Sb–F | W–S | Sb–S | W–W |
| --- | --- | --- | --- | --- | --- |
| 0.25 | 0.59 | 0.04 | 0.79 | 0.15 | 0.57 |
| 0.30 | 0.73 | 0.10 | 0.64 | 0.29 | 0.31 |
| 0.35 | 0.79 | 0.18 | 0.43 | 0.38 | 0.20 |
| 0.40 | 0.81 | 0.24 | 0.30 | 0.42 | 0.23 |
| 0.45 | 0.81 | 0.27 | 0.33 | 0.49 | 0.30 |
| 0.50 | 0.81 | 0.30 | 0.50 | 0.64 | 0.35 |
| 0.55 | 0.81 | 0.40 | 0.70 | 0.76 | 0.30 |
| 0.60 | 0.81 | 0.57 | 0.82 | 0.82 | 0.23 |
| 0.65 | 0.78 | 0.72 | 0.85 | 0.84 | 0.20 |
| 0.70 | 0.71 | 0.79 | 0.84 | 0.82 | 0.31 |
| 0.75 | 0.58 | 0.78 | 0.77 | 0.75 | 0.57 |

| Pair | Mean ELF where the density is least |
| --- | --- |
| S–S | 0.81 |
| Sb–F | 0.31 |
| W–S | 0.46 |
| Sb–S | 0.57 |
| W–W | 0.35 |

Its maxima above 0.6 that lie over 0.45 Å from every nucleus mark bonding pairs, lone pairs, or the closed outer shell of an anion or a cation. One this close to a heavy atom can lie inside its core. In a void with almost no density the function is unreliable. Those over 0.5 Å beyond the nearest atom's covalent radius aren't listed. This is the highest beside each site.

| Nearest site | ELF | Fractional position | Distance (Å) | Next nearest | Its distance (Å) |
| --- | --- | --- | --- | --- | --- |
| S7 | 0.96 | 0.250 0.833 0.277 | 0.80 | S1 | 2.42 |
| S3 | 0.96 | 0.972 0.333 0.750 | 0.87 | S15 | 2.50 |
| S18 | 0.96 | 0.222 0.050 0.714 | 0.85 | S3 | 2.44 |
| S4 | 0.96 | 0.528 0.100 0.312 | 0.89 | S7 | 2.39 |
| S11 | 0.95 | 0.472 0.050 0.875 | 0.86 | W4 | 3.02 |
| S24 | 0.95 | 0.972 0.533 0.875 | 0.87 | S6 | 2.96 |
| S19 | 0.95 | 0.611 0.783 0.143 | 0.79 | S7 | 2.77 |
| S14 | 0.95 | 0.472 0.717 0.875 | 0.85 | W6 | 3.00 |
| S22 | 0.95 | 0.500 0.383 0.875 | 0.88 | S3 | 2.80 |
| S13 | 0.95 | 0.111 0.617 0.143 | 0.78 | W3 | 2.95 |
| S9 | 0.95 | 0.111 0.950 0.143 | 0.80 | S7 | 2.64 |
| S21 | 0.95 | 0.972 0.883 0.875 | 0.86 | S6 | 2.90 |
| S12 | 0.95 | 0.972 0.217 0.875 | 0.88 | S3 | 2.54 |
| S10 | 0.95 | 0.611 0.117 0.152 | 0.93 | S4 | 2.97 |
| S23 | 0.95 | 0.611 0.450 0.152 | 0.92 | S5 | 3.00 |
| S16 | 0.95 | 0.028 0.083 0.357 | 0.85 | S4 | 2.46 |
| S8 | 0.95 | 0.667 0.067 0.670 | 0.85 | S18 | 2.50 |
| S20 | 0.95 | 0.111 0.283 0.143 | 0.77 | S5 | 2.93 |
| S1 | 0.95 | 0.750 0.850 0.357 | 0.85 | S7 | 2.50 |
| S15 | 0.95 | 0.472 0.417 0.732 | 0.86 | S3 | 2.42 |
| S17 | 0.93 | 0.583 0.633 0.589 | 0.83 | F2 | 2.64 |
| S2 | 0.93 | 0.000 0.533 0.438 | 0.85 | F5 | 2.54 |
| S6 | 0.93 | 0.028 0.617 0.777 | 0.90 | S24 | 2.82 |
| S5 | 0.93 | 0.278 0.533 0.241 | 0.89 | S13 | 2.78 |
| F1 | 0.86 | 0.417 0.150 0.562 | 0.55 | Sb1 | 2.17 |
| F6 | 0.86 | 0.833 0.983 0.464 | 0.54 | Sb6 | 2.13 |
| F4 | 0.86 | 0.306 0.917 0.446 | 0.57 | Sb6 | 2.18 |
| F3 | 0.85 | 0.889 0.250 0.571 | 0.58 | Sb1 | 2.18 |
| F2 | 0.85 | 0.306 0.400 0.482 | 0.56 | Sb1 | 2.22 |
| W5 | 0.85 | 0.972 0.417 0.018 | 0.50 | S13 | 2.18 |
| F5 | 0.85 | 0.861 0.750 0.545 | 0.52 | Sb6 | 2.20 |
| W3 | 0.85 | 0.889 0.750 0.036 | 0.45 | S19 | 2.12 |
| W4 | 0.85 | 0.444 0.217 0.009 | 0.45 | S11 | 2.08 |
| Sb4 | 0.85 | 0.750 0.283 0.232 | 1.45 | S10 | 2.81 |
| Sb5 | 0.85 | 0.528 0.850 0.795 | 1.45 | S14 | 2.77 |
| Sb1 | 0.83 | 0.694 0.200 0.411 | 1.40 | F6 | 2.41 |
| Sb6 | 0.82 | 0.306 0.967 0.607 | 1.39 | F1 | 2.28 |
| Sb3 | 0.81 | 0.333 0.633 0.455 | 1.43 | F4 | 2.31 |
| Sb2 | 0.81 | 0.917 0.517 0.562 | 1.39 | F3 | 2.29 |

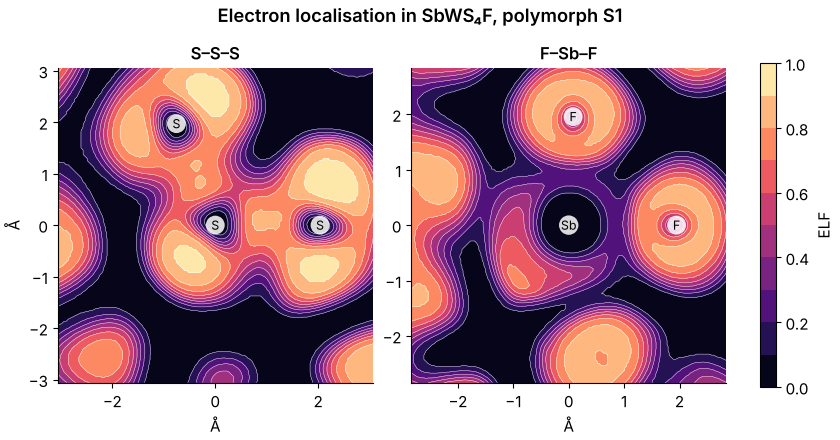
The electron localisation function of the valence electrons in planes through S–S–S and F–Sb–F. Atoms within 0.35 Å of a plane are labelled, and values inside their cores mean nothing. Any specks or ragged edges where the density is low are numerical noise.

VASP averages an electron's electrostatic energy in the smooth density over a small sphere round each nucleus. Between atoms of one element, a lower energy tends to bind the core electrons more tightly. It isn't a core level, which also feels exchange and correlation, and the true shape of the atom's own shells inside its sphere. So calculated core levels can split by more or less. These are VASP's values in eV, with the atoms in order of atomic number.

```
 average (electrostatic) potential at core
       1-118.5080       2-118.1660       3-118.1347       4-118.1339       5-118.1611
       6-118.5063       7-140.4327       8-140.1828       9-141.3173      10-141.2931
      11-139.9705      12-139.9712      13-141.3180      14-140.6407      15-140.7077
      16-140.7395      17-140.7398      18-140.7070      19-140.6725      20-140.7125
      21-140.4340      22-140.6417      23-140.1834      24-141.2918      25-140.6806
      26-140.7469      27-140.7466      28-140.6808      29-140.7121      30-140.6726
      31 -88.7494      32 -88.4317      33 -88.4306      34 -88.5650      35 -88.5647
      36 -88.7448      37-100.2083      38-100.2157      39-100.1889      40-100.2381
      41-100.1889      42-100.2377
```

| Site | Energy at the core (eV) | Below the element's mean (eV) | Madelung potential of the Bader charges (V) | Of the nominal charges (V) |
| --- | --- | --- | --- | --- |
| Sb1 | -88.749 | +0.17 | -20.60 | -64.46 |
| Sb2 | -88.432 | -0.15 | -13.20 | -55.84 |
| Sb3 | -88.431 | -0.15 | -13.21 | -55.84 |
| Sb4 | -88.565 | -0.02 | -10.25 | -38.97 |
| Sb5 | -88.565 | -0.02 | -10.26 | -38.96 |
| Sb6 | -88.745 | +0.16 | -20.63 | -64.51 |
| W1 | -100.208 | 0.00 | -5.51 | +21.86 |
| W2 | -100.216 | 0.00 | -5.81 | +21.65 |
| W3 | -100.189 | -0.02 | -5.71 | +21.86 |
| W4 | -100.238 | +0.03 | -5.59 | +21.66 |
| W5 | -100.189 | -0.02 | -5.71 | +21.86 |
| W6 | -100.238 | +0.02 | -5.59 | +21.66 |
| S1 | -140.433 | -0.24 | -0.13 | -19.12 |
| S2 | -140.183 | -0.49 | +5.64 | -11.69 |
| S3 | -141.317 | +0.64 | -3.96 | -15.50 |
| S4 | -141.293 | +0.62 | -1.87 | -16.95 |
| S5 | -139.970 | -0.70 | +6.02 | +5.98 |
| S6 | -139.971 | -0.70 | +6.03 | +5.97 |
| S7 | -141.318 | +0.64 | -3.95 | -15.49 |
| S8 | -140.641 | -0.03 | +2.12 | -20.81 |
| S9 | -140.708 | +0.03 | +10.81 | +71.32 |
| S10 | -140.739 | +0.06 | +11.23 | +73.49 |
| S11 | -140.740 | +0.06 | +11.23 | +73.52 |
| S12 | -140.707 | +0.03 | +10.82 | +71.32 |
| S13 | -140.673 | 0.00 | +10.45 | +73.15 |
| S14 | -140.713 | +0.04 | +11.00 | +75.47 |
| S15 | -140.434 | -0.24 | -0.12 | -19.11 |
| S16 | -140.642 | -0.03 | +2.12 | -20.80 |
| S17 | -140.183 | -0.49 | +5.60 | -11.72 |
| S18 | -141.292 | +0.62 | -1.87 | -16.97 |
| S19 | -140.681 | +0.01 | +10.51 | +71.59 |
| S20 | -140.747 | +0.07 | +11.32 | +75.33 |
| S21 | -140.747 | +0.07 | +11.30 | +75.33 |
| S22 | -140.681 | +0.01 | +10.50 | +71.57 |
| S23 | -140.712 | +0.04 | +11.01 | +75.48 |
| S24 | -140.673 | 0.00 | +10.45 | +73.12 |
| F1 | -118.508 | +0.24 | +6.37 | -28.75 |
| F2 | -118.166 | -0.10 | +6.15 | -23.75 |
| F3 | -118.135 | -0.13 | +5.37 | -27.65 |
| F4 | -118.134 | -0.13 | +5.38 | -27.62 |
| F5 | -118.161 | -0.11 | +6.12 | -23.78 |
| F6 | -118.506 | +0.24 | +6.35 | -28.76 |

The Madelung potentials are Ewald sums over point charges at the other nuclei. A higher one binds electrons more tightly, but it leaves out the atom's own charge and the shapes of its neighbours, so it need not follow small shifts. Their energy, E = ½ Σ qV, is -3.99 eV per atom with the Bader charges and -17.39 with the nominal ones.

## Thermal expansion and heat capacity of polymorph S1

The phonons here are calculated in the learned interatomic potential that was used for the structure search.

A harmonic crystal doesn't expand. A real one does because its frequencies change with strain, so that straining it can lower the phonons' free energy at the cost of some elastic energy. Two routes are taken. The first expands to first order about the static structure, which gives every direction. The second finds the least of the free energy over several volumes, which also gives the bulk modulus against temperature, but it keeps the static shape of the cell at each volume. Neither includes the change of frequency that the phonons' own amplitudes bring.

### Polymorph S1

The structure (P1, 42 atoms) was taken from DFT and relaxed again in the learned potential, since phonons need a structure at rest in the forces that are used. Its volume went from 21.959 to 21.620 Å³ per atom, a change of −1.5%, and the furthest that an atom moved within the cell was 0.106 Å. The conventional cell is then a = 5.437, b = 9.395 and c = 18.148 Å, with α = 82.3°, β = 81.4° and γ = 90.0°.

The force constants come from moving each of the 42 atoms of the primitive cell by ±0.02 Å along three axes, in a supercell of 252 atoms whose shortest repeat is 18.8 Å. On a mesh of 14×8×4 wave vectors, which avoids Γ, the frequencies reach 18.13 THz and average 7.40 THz. The lowest is 0.11 THz, so none on this mesh is imaginary.

The softest interpolated modes were calculated again in supercells that hold their wave vectors, which are given in the conventional cell's reciprocal axes.

| q | Atoms in the supercell | Lowest mode as interpolated (THz) | Calculated directly (THz) |
| --- | --- | --- | --- |
| (0, 1/11, 1/11) | 462 | 0.05i | 0.13 |
| (0, −1/8, 0) | 336 | 0.12i | 0.16 |

The mesh's modes are spread as follows, per atom of the crystal. Each mode is divided among the elements by their shares of its kinetic energy.

| Frequency (THz) | All | F | S | Sb | W |
| --- | --- | --- | --- | --- | --- |
| 0.00 to 0.60 | 0.0178 | 0.0013 | 0.0049 | 0.0082 | 0.0033 |
| 0.60 to 1.21 | 0.1194 | 0.0173 | 0.0295 | 0.0642 | 0.0084 |
| 1.21 to 1.81 | 0.1773 | 0.0209 | 0.0605 | 0.0823 | 0.0136 |
| 1.81 to 2.42 | 0.1477 | 0.0261 | 0.0597 | 0.0449 | 0.0170 |
| 2.42 to 3.02 | 0.1467 | 0.0253 | 0.0591 | 0.0416 | 0.0208 |
| 3.02 to 3.63 | 0.2364 | 0.0421 | 0.1014 | 0.0577 | 0.0352 |
| 3.63 to 4.23 | 0.1599 | 0.0198 | 0.0497 | 0.0246 | 0.0657 |
| 4.23 to 4.84 | 0.2330 | 0.0225 | 0.0909 | 0.0216 | 0.0981 |
| 4.84 to 5.44 | 0.1276 | 0.0007 | 0.0554 | 0.0026 | 0.0687 |
| 5.44 to 6.04 | 0.0629 | 0.0004 | 0.0477 | 0.0021 | 0.0127 |
| 6.04 to 6.65 | 0.0306 | 0.0278 | 0.0007 | 0.0021 | 0.0000 |
| 6.65 to 7.25 | 0.0646 | 0.0582 | 0.0013 | 0.0052 | 0.0000 |
| 7.86 to 8.46 | 0.0476 | 0.0388 | 0.0018 | 0.0070 | 0.0000 |
| 8.46 to 9.07 | 0.0514 | 0.0008 | 0.0412 | 0.0095 | 0.0000 |
| 9.07 to 9.67 | 0.1657 | 0.0017 | 0.1452 | 0.0185 | 0.0003 |
| 9.67 to 10.28 | 0.1459 | 0.0003 | 0.1361 | 0.0080 | 0.0015 |
| 10.28 to 10.88 | 0.3155 | 0.0006 | 0.2763 | 0.0098 | 0.0288 |
| 10.88 to 11.49 | 0.2406 | 0.0000 | 0.2156 | 0.0001 | 0.0250 |
| 11.49 to 12.09 | 0.0485 | 0.0000 | 0.0394 | 0.0000 | 0.0091 |
| 12.09 to 12.69 | 0.1514 | 0.0000 | 0.1358 | 0.0000 | 0.0155 |
| 12.69 to 13.30 | 0.0187 | 0.0000 | 0.0151 | 0.0000 | 0.0036 |
| 13.30 to 13.90 | 0.0527 | 0.0001 | 0.0513 | 0.0001 | 0.0013 |
| 13.90 to 14.51 | 0.0952 | 0.0002 | 0.0949 | 0.0001 | 0.0000 |
| 14.51 to 15.11 | 0.0425 | 0.0369 | 0.0004 | 0.0052 | 0.0000 |
| 15.11 to 15.72 | 0.0051 | 0.0044 | 0.0001 | 0.0006 | 0.0000 |
| 16.32 to 16.93 | 0.0476 | 0.0413 | 0.0002 | 0.0061 | 0.0000 |
| 16.93 to 17.53 | 0.0298 | 0.0257 | 0.0002 | 0.0039 | 0.0000 |
| 17.53 to 18.13 | 0.0179 | 0.0153 | 0.0001 | 0.0024 | 0.0000 |

#### Heat capacity and entropy

With x = hν/kT, a mode adds k·x²eˣ/(eˣ − 1)² to the heat capacity, k[x/(eˣ − 1) − ln(1 − e⁻ˣ)] to the entropy, and hν/2 + kT ln(1 − e⁻ˣ) to the free energy. These are averaged over the mesh, and given per atom. The mean square frequency is 74.55 THz², which corresponds to a Debye temperature of (h/k)·√(5⟨ν²⟩/3) = 535 K.

| T (K) | Free energy (meV) | Energy (meV) | Entropy (k) | Cv (k) | Cv (J/(g K)) |
| --- | --- | --- | --- | --- | --- |
| 0 | 45.92 | 45.92 | 0.0000 | 0.0000 | 0.0000 |
| 30 | 45.74 | 46.28 | 0.2110 | 0.3817 | 0.0491 |
| 40 | 45.50 | 46.69 | 0.3458 | 0.5631 | 0.0724 |
| 50 | 45.14 | 47.25 | 0.4899 | 0.7313 | 0.0940 |
| 75 | 43.69 | 49.23 | 0.8569 | 1.0922 | 0.1404 |
| 100 | 41.46 | 51.92 | 1.2148 | 1.4051 | 0.1806 |
| 125 | 38.47 | 55.25 | 1.5586 | 1.6787 | 0.2158 |
| 150 | 34.75 | 59.13 | 1.8856 | 1.9081 | 0.2452 |
| 200 | 25.31 | 68.12 | 2.4840 | 2.2436 | 0.2884 |
| 250 | 13.45 | 78.29 | 3.0095 | 2.4582 | 0.3159 |
| 300 | −0.53 | 89.20 | 3.4709 | 2.5977 | 0.3339 |
| 350 | −16.38 | 100.61 | 3.8788 | 2.6916 | 0.3459 |
| 400 | −33.89 | 112.35 | 4.2427 | 2.7571 | 0.3544 |
| 450 | −52.89 | 124.34 | 4.5703 | 2.8042 | 0.3604 |
| 500 | −73.23 | 136.50 | 4.8677 | 2.8390 | 0.3649 |
| 600 | −117.49 | 161.18 | 5.3898 | 2.8860 | 0.3709 |
| 700 | −165.91 | 186.19 | 5.8371 | 2.9153 | 0.3747 |
| 800 | −217.93 | 211.40 | 6.2277 | 2.9346 | 0.3772 |
| 900 | −273.12 | 236.75 | 6.5742 | 2.9481 | 0.3789 |
| 1000 | −331.13 | 262.20 | 6.8853 | 2.9578 | 0.3801 |

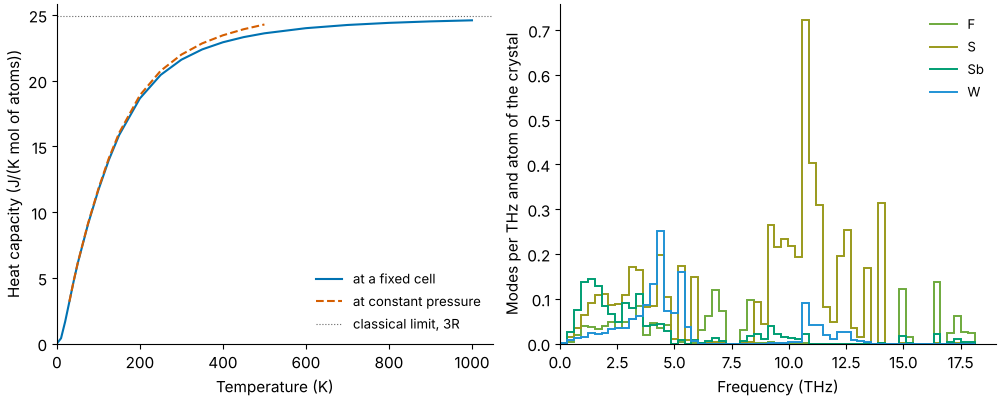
The lattice's heat capacity in S1 (left), and the density of the phonons from which it comes, divided among the elements by their shares of each mode's kinetic energy (right). The curve at constant pressure ends before the strain from warming passes 1.7% in the mean or 3% in one direction.

#### Stiffness

The cell was strained by ±0.6% in each of the six Voigt directions, with shears as engineering strains, and its atoms were relaxed each time. x, y and z are the Cartesian axes in which the conventional cell's unit vectors are a = (−1.000, 0.000, 0.000), b = (0.000, −1.000, 0.000), c = (−0.150, −0.133, 0.980). Stresses are in GPa, and positive in tension.

| Strain | xx | yy | zz | yz | xz | xy | Energy (meV/atom) | Largest shift (Å) |
| --- | --- | --- | --- | --- | --- | --- | --- | --- |
| +xx | 0.632 | 0.159 | 0.046 | −0.004 | 0.000 | 0.000 | 0.260 | 0.022 |
| −xx | −0.657 | −0.165 | −0.048 | 0.004 | 0.000 | 0.000 | 0.266 | 0.023 |
| +yy | 0.161 | 0.697 | 0.062 | 0.009 | 0.000 | 0.000 | 0.286 | 0.017 |
| −yy | −0.163 | −0.728 | −0.067 | −0.009 | 0.000 | 0.000 | 0.294 | 0.018 |
| +zz | 0.046 | 0.063 | 0.128 | 0.006 | 0.000 | 0.000 | 0.055 | 0.021 |
| −zz | −0.049 | −0.066 | −0.143 | −0.007 | 0.000 | 0.000 | 0.059 | 0.019 |
| +yz | −0.005 | 0.009 | 0.005 | 0.035 | 0.000 | 0.000 | 0.016 | 0.019 |
| −yz | 0.004 | −0.008 | −0.007 | −0.039 | 0.000 | 0.000 | 0.017 | 0.017 |
| +xz | 0.000 | 0.000 | −0.001 | 0.000 | 0.033 | −0.004 | 0.015 | 0.021 |
| −xz | 0.001 | 0.000 | −0.001 | 0.000 | −0.033 | 0.004 | 0.015 | 0.021 |
| +xy | −0.004 | −0.001 | −0.001 | 0.000 | −0.004 | 0.256 | 0.105 | 0.027 |
| −xy | −0.004 | −0.001 | −0.001 | 0.000 | 0.004 | −0.255 | 0.105 | 0.027 |

Each column of the stiffness is the difference between two such stresses over 0.012. So C₁₁ = (0.632 − (−0.657))/0.012 = 107.5 GPa. Making the matrix symmetric and giving it the relaxed structure's symmetry changes no entry by more than 0.1 GPa.

| C (GPa) | xx | yy | zz | yz | xz | xy |
| --- | --- | --- | --- | --- | --- | --- |
| xx | 107.5 | 27.0 | 7.9 | −0.7 | 0.0 | 0.0 |
| yy | 27.0 | 118.8 | 10.8 | 1.5 | 0.0 | 0.0 |
| zz | 7.9 | 10.8 | 22.6 | 1.0 | 0.0 | 0.0 |
| yz | −0.7 | 1.5 | 1.0 | 6.1 | 0.0 | 0.0 |
| xz | 0.0 | 0.0 | 0.0 | 0.0 | 5.5 | −0.6 |
| xy | 0.0 | 0.0 | 0.0 | 0.0 | −0.6 | 42.6 |

Its least eigenvalue is 5.5 GPa, so it resists every strain. Its inverse is the compliance S, and one over the sum of S's upper left nine entries is the static bulk modulus under even pressure, 20.0 GPa.

#### Grüneisen parameters

The force constants were calculated again in each of the twelve strained cells. A mode with eigenvector e and angular frequency ω then has γᵢ = −⟨e|∂D/∂εᵢ|e⟩/(2ω²) = −∂ln ω/∂εᵢ, where D is the dynamical matrix, and its volume parameter is the mean of γ along x, y and z. The optical modes at Γ are these. Each tensor is given the relaxed structure's symmetry, since a supercell can have less. Modes within 0.005 THz share their mean. No separate long-range electric term is added to the phonons, so the splitting of longitudinal from transverse optical modes is missing at Γ and rough near it.

| Mode | THz | Mostly | γ xx | γ yy | γ zz | γ volume |
| --- | --- | --- | --- | --- | --- | --- |
| 4 | 0.43 | Sb 39% | 2.63 | −0.71 | 5.23 | 2.38 |
| 5 | 0.50 | Sb 37% | −0.74 | 0.80 | 4.53 | 1.53 |
| 6 | 0.64 | Sb 56% | 1.59 | −2.21 | 4.56 | 1.31 |
| 7 | 0.88 | Sb 56% | 2.16 | 0.95 | 5.76 | 2.95 |
| 8 | 1.01 | Sb 39% | 1.66 | 1.75 | 5.18 | 2.86 |
| 9 | 1.20 | Sb 63% | 1.71 | 2.19 | 7.37 | 3.76 |
| 10 | 1.26 | Sb 37% | 2.86 | −1.56 | 1.73 | 1.01 |
| 11 | 1.32 | Sb 58% | 2.40 | 2.03 | 4.96 | 3.13 |
| 12 | 1.42 | S 51% | 1.53 | 0.98 | 3.59 | 2.03 |
| 13 | 1.44 | Sb 42% | 3.06 | 0.22 | 4.14 | 2.47 |
| 14 | 1.51 | Sb 56% | 1.86 | 1.56 | 3.72 | 2.38 |
| 15 | 1.78 | S 47% | 0.68 | 1.28 | 2.82 | 1.59 |
| 16 | 1.99 | S 46% | 0.59 | 0.59 | 2.17 | 1.12 |
| 17 | 2.02 | S 51% | 1.34 | 1.77 | 2.44 | 1.85 |
| 18 | 2.06 | F 44% | 2.38 | 0.82 | 1.04 | 1.42 |
| 19 | 2.27 | Sb 63% | 0.36 | 2.00 | 2.30 | 1.56 |
| 20 | 2.32 | F 69% | −0.63 | 0.58 | 3.78 | 1.24 |
| 21 | 2.49 | S 78% | 1.57 | 1.94 | 1.32 | 1.61 |
| 22 | 2.51 | S 64% | 1.87 | 2.19 | 1.63 | 1.90 |
| 23 | 2.80 | Sb 37% | 0.54 | 0.23 | 2.46 | 1.07 |
| 24 | 2.84 | W 61% | 0.11 | 1.88 | 0.46 | 0.82 |
| 25 | 2.86 | W 68% | −0.02 | 1.98 | 0.41 | 0.79 |
| 26 | 2.95 | S 44% | 0.73 | 0.45 | 0.85 | 0.68 |
| 27 | 3.03 | Sb 48% | 0.81 | 0.83 | 0.80 | 0.82 |
| 28 | 3.14 | Sb 56% | 0.89 | 0.72 | 0.43 | 0.68 |
| 29 | 3.23 | S 65% | 0.40 | 1.57 | 1.47 | 1.15 |
| 30 | 3.25 | S 74% | 0.44 | 1.88 | 2.62 | 1.65 |
| 31 | 3.33 | F 44% | 1.27 | 1.19 | 1.68 | 1.38 |
| 32 | 3.36 | S 51% | 0.74 | 1.31 | 1.18 | 1.08 |
| 33 | 3.40 | S 54% | 0.74 | 1.01 | 1.30 | 1.02 |
| 34 | 3.56 | Sb 39% | 1.12 | 2.15 | 2.74 | 2.00 |
| 35 | 3.57 | F 48% | 1.28 | 1.24 | 1.31 | 1.28 |
| 36 | 3.67 | W 76% | 2.30 | 0.96 | −0.01 | 1.08 |
| 37 | 3.70 | W 76% | 2.29 | 0.97 | 0.10 | 1.12 |
| 38 | 3.88 | S 52% | 0.44 | 0.47 | 0.43 | 0.45 |
| 39 | 3.94 | Sb 46% | 0.76 | 0.60 | 0.80 | 0.72 |
| 40 | 4.04 | F 40% | 0.98 | 1.48 | 0.79 | 1.08 |
| 41 | 4.08 | W 53% | 1.43 | 1.19 | 0.45 | 1.02 |
| 42 | 4.24 | S 72% | 0.57 | 0.83 | 0.54 | 0.65 |
| 43 | 4.37 | S 60% | 0.84 | 0.70 | 0.58 | 0.71 |
| 44 | 4.41 | W 85% | 1.36 | 1.29 | 0.07 | 0.91 |
| 45 | 4.42 | W 89% | 1.32 | 1.34 | 0.07 | 0.91 |
| 46 | 4.47 | W 78% | 2.06 | 0.37 | 0.11 | 0.85 |
| 47 | 4.55 | S 71% | 2.00 | 2.29 | 1.37 | 1.89 |
| 48 | 4.58 | S 75% | 2.51 | 2.52 | 1.35 | 2.13 |
| 49 | 4.64 | W 79% | 0.65 | 1.95 | 0.08 | 0.89 |
| 50 | 4.64 | W 80% | 0.65 | 1.95 | 0.08 | 0.89 |
| 51 | 4.67 | W 83% | 0.57 | 1.98 | 0.10 | 0.88 |
| 52 | 4.67 | W 78% | 0.56 | 2.33 | 0.17 | 1.02 |
| 53 | 4.72 | F 55% | 1.55 | 2.06 | 1.38 | 1.66 |
| 54 | 5.22 | S 94% | 0.13 | 0.66 | −0.13 | 0.22 |
| 55 | 5.24 | S 94% | 0.08 | 0.61 | −0.07 | 0.21 |
| 56 | 5.43 | W 89% | 1.85 | 0.41 | 0.05 | 0.77 |
| 57 | 5.76 | W 81% | 1.35 | 1.39 | −0.01 | 0.91 |
| 58 | 5.76 | W 81% | 1.35 | 1.39 | −0.01 | 0.91 |
| 59 | 5.99 | S 94% | 0.22 | 0.63 | −0.13 | 0.24 |
| 60 | 6.00 | S 92% | 0.22 | 0.63 | −0.13 | 0.24 |
| 61 | 6.22 | F 93% | 0.52 | 0.75 | 0.24 | 0.50 |
| 62 | 6.74 | F 86% | 0.35 | 0.58 | 0.54 | 0.49 |
| 63 | 6.91 | F 91% | 0.69 | 0.61 | 0.31 | 0.54 |
| 64 | 7.18 | F 95% | 0.13 | 0.57 | 0.38 | 0.36 |
| 65 | 8.15 | F 82% | 0.42 | 1.14 | 0.20 | 0.58 |
| 66 | 8.25 | F 82% | 0.54 | 1.24 | 0.29 | 0.69 |
| 67 | 8.52 | S 81% | 0.63 | 0.73 | 0.23 | 0.53 |
| 68 | 8.53 | S 81% | 0.61 | 0.72 | 0.28 | 0.54 |
| 69 | 9.04 | S 83% | 0.18 | 0.30 | 0.03 | 0.17 |
| 70 | 9.06 | S 94% | 0.52 | 0.18 | 0.04 | 0.25 |
| 71 | 9.06 | S 90% | 0.39 | 0.18 | 0.03 | 0.20 |
| 72 | 9.07 | S 100% | 0.15 | 0.70 | 0.06 | 0.30 |
| 73 | 9.44 | S 82% | 0.39 | 0.31 | 0.09 | 0.26 |
| 74 | 9.47 | S 82% | 0.43 | 0.30 | 0.08 | 0.27 |
| 75 | 9.53 | S 86% | 0.03 | 0.36 | 0.30 | 0.23 |
| 76 | 9.53 | S 86% | 0.03 | 0.36 | 0.30 | 0.23 |
| 77 | 9.72 | S 99% | 0.99 | 0.38 | 0.03 | 0.46 |
| 78 | 9.76 | S 99% | 0.97 | 0.41 | 0.07 | 0.48 |
| 79 | 9.93 | S 100% | 0.83 | 0.64 | 0.06 | 0.51 |
| 80 | 9.99 | S 84% | 0.16 | 0.45 | 0.13 | 0.25 |
| 81 | 10.01 | S 84% | 0.17 | 0.43 | 0.21 | 0.27 |
| 82 | 10.43 | S 100% | 0.85 | 0.75 | 0.11 | 0.57 |
| 83 | 10.49 | S 99% | 0.82 | 0.81 | 0.18 | 0.60 |
| 84 | 10.57 | S 94% | 0.24 | 1.44 | 0.03 | 0.57 |
| 85 | 10.59 | S 95% | 0.23 | 1.47 | 0.04 | 0.58 |
| 86 | 10.60 | S 78% | 0.66 | 0.94 | 0.04 | 0.55 |
| 87 | 10.71 | S 88% | 0.37 | 0.39 | 0.05 | 0.27 |
| 88 | 10.73 | S 92% | 0.52 | 0.85 | 0.03 | 0.47 |
| 89 | 10.75 | S 92% | 0.81 | 0.84 | 0.05 | 0.57 |
| 90 | 10.76 | S 94% | 0.80 | 0.65 | 0.08 | 0.51 |
| 91 | 10.78 | S 83% | 1.12 | 0.37 | 0.03 | 0.51 |
| 92 | 10.81 | S 91% | 0.83 | 0.69 | 0.13 | 0.55 |
| 93 | 10.86 | S 84% | 0.08 | 0.41 | 0.13 | 0.20 |
| 94 | 10.89 | S 93% | 0.38 | 1.05 | 0.08 | 0.50 |
| 95 | 10.90 | S 88% | 0.67 | 0.86 | 0.09 | 0.54 |
| 96 | 10.94 | S 77% | 0.84 | 0.34 | 0.06 | 0.41 |
| 97 | 10.96 | S 77% | 0.39 | 0.83 | 0.07 | 0.43 |
| 98 | 10.98 | S 96% | 1.12 | 0.67 | 0.06 | 0.62 |
| 99 | 11.01 | S 94% | 1.28 | 0.56 | 0.07 | 0.64 |
| 100 | 11.08 | S 87% | 0.63 | 1.28 | 0.11 | 0.67 |
| 101 | 11.11 | S 85% | 0.67 | 1.28 | 0.11 | 0.69 |
| 102 | 11.25 | S 83% | 0.96 | 1.13 | 0.06 | 0.72 |
| 103 | 11.26 | S 83% | 1.04 | 1.03 | 0.07 | 0.71 |
| 104 | 11.35 | S 98% | 1.57 | 0.35 | 0.08 | 0.67 |
| 105 | 11.52 | S 83% | 1.18 | 0.71 | 0.07 | 0.65 |
| 106 | 11.92 | S 79% | 0.64 | 0.51 | 0.09 | 0.41 |
| 107 | 11.92 | S 82% | 0.64 | 0.51 | 0.09 | 0.41 |
| 108 | 12.03 | S 87% | 0.43 | 0.42 | 0.12 | 0.33 |
| 109 | 12.11 | S 89% | 0.36 | 0.43 | 0.19 | 0.32 |
| 110 | 12.37 | S 91% | 0.24 | 0.57 | 0.08 | 0.30 |
| 111 | 12.48 | S 92% | 0.33 | 0.44 | 0.12 | 0.30 |
| 112 | 12.54 | S 91% | 0.35 | 0.45 | 0.16 | 0.32 |
| 113 | 12.71 | S 99% | 0.27 | 0.33 | 0.16 | 0.25 |
| 114 | 13.39 | S 99% | 0.21 | 0.81 | 0.10 | 0.37 |
| 115 | 13.40 | S 100% | 0.19 | 0.82 | 0.08 | 0.36 |
| 116 | 13.50 | S 76% | 0.54 | 0.57 | 0.09 | 0.40 |
| 117 | 14.04 | S 100% | 0.17 | 0.53 | 0.18 | 0.29 |
| 118 | 14.05 | S 100% | 0.17 | 0.53 | 0.19 | 0.30 |
| 119 | 14.13 | S 100% | 0.12 | 0.38 | 0.12 | 0.21 |
| 120 | 14.14 | S 100% | 0.12 | 0.38 | 0.12 | 0.21 |
| 121 | 14.85 | F 87% | −0.53 | −0.72 | −0.62 | −0.62 |
| 122 | 14.99 | F 87% | −0.41 | −0.72 | −0.52 | −0.55 |
| 123 | 16.37 | F 87% | −0.27 | −0.30 | −0.42 | −0.33 |
| 124 | 16.42 | F 87% | −0.33 | −0.26 | −0.40 | −0.33 |
| 125 | 17.19 | F 86% | −0.34 | −0.28 | −0.38 | −0.33 |
| 126 | 18.15 | F 85% | −0.17 | −0.15 | −0.27 | −0.20 |

Over the whole mesh, with the branches numbered by frequency at each wave vector:

| Branch | Range (THz) | Mean γ | Its standard deviation | Heat capacity at 300 K (k) | Mostly |
| --- | --- | --- | --- | --- | --- |
| 1 | 0.11 to 0.94 | 1.70 | 0.80 | 0.999 | Sb 53% |
| 2 | 0.26 to 0.99 | 1.93 | 0.57 | 0.999 | Sb 55% |
| 3 | 0.36 to 1.12 | 2.00 | 0.46 | 0.998 | Sb 57% |
| 4 | 0.48 to 1.18 | 2.11 | 0.42 | 0.998 | Sb 53% |
| 5 | 0.57 to 1.27 | 2.04 | 0.45 | 0.997 | Sb 50% |
| 6 | 0.67 to 1.35 | 2.08 | 0.50 | 0.997 | Sb 51% |
| 7 | 0.83 to 1.45 | 2.23 | 0.42 | 0.997 | Sb 53% |
| 8 | 0.91 to 1.55 | 2.15 | 0.46 | 0.996 | Sb 49% |
| 9 | 1.19 to 1.63 | 2.05 | 0.50 | 0.996 | Sb 47% |
| 10 | 1.26 to 1.68 | 1.74 | 0.40 | 0.995 | Sb 44% |
| 11 | 1.33 to 1.83 | 1.99 | 0.48 | 0.995 | Sb 48% |
| 12 | 1.42 to 1.86 | 1.81 | 0.39 | 0.994 | Sb 46% |
| 13 | 1.44 to 2.03 | 1.59 | 0.41 | 0.993 | S 42% |
| 14 | 1.52 to 2.08 | 1.53 | 0.22 | 0.993 | S 44% |
| 15 | 1.72 to 2.19 | 1.54 | 0.20 | 0.992 | S 41% |
| 16 | 1.90 to 2.22 | 1.54 | 0.20 | 0.991 | S 43% |
| 17 | 1.97 to 2.42 | 1.37 | 0.25 | 0.990 | S 41% |
| 18 | 2.02 to 2.49 | 1.55 | 0.19 | 0.989 | S 42% |
| 19 | 2.06 to 2.56 | 1.52 | 0.27 | 0.988 | S 41% |
| 20 | 2.22 to 2.82 | 1.29 | 0.26 | 0.987 | S 37% |
| 21 | 2.32 to 2.86 | 1.37 | 0.24 | 0.986 | S 41% |
| 22 | 2.39 to 2.88 | 1.33 | 0.20 | 0.985 | S 41% |
| 23 | 2.46 to 2.93 | 1.26 | 0.24 | 0.984 | S 39% |
| 24 | 2.64 to 3.02 | 1.15 | 0.22 | 0.983 | S 33% |
| 25 | 2.68 to 3.13 | 1.06 | 0.22 | 0.982 | S 38% |
| 26 | 2.76 to 3.18 | 1.07 | 0.20 | 0.981 | S 45% |
| 27 | 2.89 to 3.23 | 1.14 | 0.18 | 0.980 | S 48% |
| 28 | 3.03 to 3.26 | 1.12 | 0.18 | 0.979 | S 45% |
| 29 | 3.17 to 3.32 | 1.31 | 0.14 | 0.978 | S 46% |
| 30 | 3.22 to 3.38 | 1.28 | 0.17 | 0.977 | S 47% |
| 31 | 3.25 to 3.42 | 1.20 | 0.20 | 0.976 | S 46% |
| 32 | 3.29 to 3.46 | 1.17 | 0.20 | 0.976 | S 47% |
| 33 | 3.37 to 3.53 | 1.14 | 0.20 | 0.975 | S 43% |
| 34 | 3.43 to 3.55 | 1.38 | 0.24 | 0.974 | S 34% |
| 35 | 3.48 to 3.69 | 1.47 | 0.26 | 0.973 | S 33% |
| 36 | 3.54 to 3.89 | 1.20 | 0.32 | 0.972 | W 34% |
| 37 | 3.61 to 3.95 | 0.91 | 0.15 | 0.969 | W 37% |
| 38 | 3.68 to 4.03 | 0.82 | 0.20 | 0.968 | S 40% |
| 39 | 3.72 to 4.13 | 0.91 | 0.16 | 0.967 | W 37% |
| 40 | 3.87 to 4.20 | 0.95 | 0.11 | 0.966 | W 50% |
| 41 | 3.90 to 4.30 | 0.92 | 0.13 | 0.965 | W 47% |
| 42 | 4.04 to 4.32 | 0.87 | 0.15 | 0.964 | W 42% |
| 43 | 4.10 to 4.37 | 0.93 | 0.15 | 0.962 | W 37% |
| 44 | 4.12 to 4.43 | 1.00 | 0.22 | 0.961 | S 38% |
| 45 | 4.15 to 4.48 | 0.95 | 0.19 | 0.960 | W 50% |
| 46 | 4.16 to 4.48 | 0.99 | 0.21 | 0.960 | W 53% |
| 47 | 4.25 to 4.54 | 1.02 | 0.23 | 0.959 | W 57% |
| 48 | 4.40 to 4.58 | 1.03 | 0.25 | 0.958 | W 50% |
| 49 | 4.43 to 4.60 | 1.00 | 0.24 | 0.958 | W 54% |
| 50 | 4.47 to 4.64 | 1.29 | 0.44 | 0.957 | W 45% |
| 51 | 4.57 to 4.71 | 1.81 | 0.34 | 0.956 | S 52% |
| 52 | 4.62 to 5.01 | 1.58 | 0.40 | 0.953 | S 34% |
| 53 | 4.69 to 5.25 | 0.92 | 0.05 | 0.948 | W 85% |
| 54 | 4.77 to 5.32 | 0.63 | 0.28 | 0.945 | W 49% |
| 55 | 5.24 to 5.36 | 0.47 | 0.19 | 0.942 | S 69% |
| 56 | 5.27 to 5.43 | 0.60 | 0.18 | 0.942 | S 50% |
| 57 | 5.33 to 5.74 | 0.73 | 0.17 | 0.939 | W 60% |
| 58 | 5.36 to 5.75 | 0.81 | 0.12 | 0.939 | W 73% |
| 59 | 5.95 to 5.99 | 0.23 | 0.01 | 0.928 | S 95% |
| 60 | 5.95 to 5.99 | 0.23 | 0.01 | 0.927 | S 94% |
| 61 | 6.22 to 6.53 | 0.48 | 0.04 | 0.918 | F 91% |
| 62 | 6.58 to 6.81 | 0.46 | 0.03 | 0.909 | F 89% |
| 63 | 6.82 to 6.95 | 0.50 | 0.02 | 0.905 | F 89% |
| 64 | 7.00 to 7.18 | 0.41 | 0.05 | 0.899 | F 91% |
| 65 | 8.14 to 8.19 | 0.67 | 0.04 | 0.869 | F 81% |
| 66 | 8.17 to 8.25 | 0.65 | 0.02 | 0.868 | F 82% |
| 67 | 8.52 to 8.83 | 0.46 | 0.05 | 0.854 | S 80% |
| 68 | 8.53 to 8.84 | 0.48 | 0.05 | 0.853 | S 79% |
| 69 | 9.04 to 9.14 | 0.17 | 0.03 | 0.841 | S 83% |
| 70 | 9.06 to 9.16 | 0.15 | 0.04 | 0.840 | S 84% |
| 71 | 9.07 to 9.35 | 0.29 | 0.06 | 0.837 | S 90% |
| 72 | 9.09 to 9.40 | 0.28 | 0.06 | 0.835 | S 86% |
| 73 | 9.31 to 9.64 | 0.33 | 0.08 | 0.830 | S 91% |
| 74 | 9.39 to 9.70 | 0.33 | 0.08 | 0.826 | S 91% |
| 75 | 9.51 to 9.73 | 0.28 | 0.08 | 0.824 | S 88% |
| 76 | 9.55 to 9.73 | 0.25 | 0.06 | 0.823 | S 86% |
| 77 | 9.59 to 9.99 | 0.39 | 0.11 | 0.820 | S 93% |
| 78 | 9.77 to 10.06 | 0.48 | 0.05 | 0.815 | S 98% |
| 79 | 9.79 to 10.15 | 0.48 | 0.09 | 0.812 | S 97% |
| 80 | 9.95 to 10.25 | 0.40 | 0.13 | 0.809 | S 92% |
| 81 | 10.01 to 10.42 | 0.44 | 0.13 | 0.805 | S 93% |
| 82 | 10.11 to 10.49 | 0.42 | 0.14 | 0.800 | S 92% |
| 83 | 10.26 to 10.52 | 0.42 | 0.16 | 0.797 | S 92% |
| 84 | 10.29 to 10.65 | 0.51 | 0.13 | 0.795 | S 93% |
| 85 | 10.57 to 10.69 | 0.42 | 0.14 | 0.791 | S 87% |
| 86 | 10.58 to 10.72 | 0.46 | 0.11 | 0.790 | S 85% |
| 87 | 10.59 to 10.72 | 0.37 | 0.12 | 0.789 | S 86% |
| 88 | 10.63 to 10.75 | 0.47 | 0.09 | 0.788 | S 85% |
| 89 | 10.64 to 10.76 | 0.49 | 0.10 | 0.787 | S 87% |
| 90 | 10.70 to 10.78 | 0.49 | 0.08 | 0.786 | S 85% |
| 91 | 10.71 to 10.79 | 0.53 | 0.05 | 0.786 | S 86% |
| 92 | 10.75 to 10.82 | 0.49 | 0.09 | 0.785 | S 86% |
| 93 | 10.77 to 10.86 | 0.47 | 0.10 | 0.784 | S 87% |
| 94 | 10.78 to 10.88 | 0.51 | 0.06 | 0.783 | S 89% |
| 95 | 10.81 to 10.92 | 0.53 | 0.05 | 0.782 | S 89% |
| 96 | 10.83 to 10.94 | 0.52 | 0.04 | 0.781 | S 88% |
| 97 | 10.86 to 10.97 | 0.53 | 0.05 | 0.780 | S 89% |
| 98 | 10.90 to 11.02 | 0.55 | 0.05 | 0.779 | S 90% |
| 99 | 10.92 to 11.14 | 0.60 | 0.03 | 0.776 | S 94% |
| 100 | 10.99 to 11.20 | 0.64 | 0.04 | 0.773 | S 93% |
| 101 | 11.14 to 11.34 | 0.65 | 0.02 | 0.770 | S 94% |
| 102 | 11.22 to 11.39 | 0.66 | 0.03 | 0.768 | S 92% |
| 103 | 11.24 to 11.48 | 0.64 | 0.04 | 0.766 | S 87% |
| 104 | 11.30 to 11.58 | 0.63 | 0.04 | 0.764 | S 86% |
| 105 | 11.36 to 11.74 | 0.61 | 0.05 | 0.761 | S 81% |
| 106 | 11.41 to 11.87 | 0.56 | 0.08 | 0.756 | S 81% |
| 107 | 11.77 to 12.26 | 0.35 | 0.10 | 0.740 | S 84% |
| 108 | 12.07 to 12.35 | 0.30 | 0.05 | 0.735 | S 88% |
| 109 | 12.13 to 12.39 | 0.33 | 0.05 | 0.731 | S 88% |
| 110 | 12.30 to 12.43 | 0.31 | 0.03 | 0.728 | S 89% |
| 111 | 12.41 to 12.62 | 0.32 | 0.03 | 0.725 | S 90% |
| 112 | 12.45 to 12.64 | 0.31 | 0.02 | 0.722 | S 91% |
| 113 | 12.55 to 12.92 | 0.33 | 0.06 | 0.718 | S 92% |
| 114 | 12.59 to 13.40 | 0.40 | 0.04 | 0.707 | S 82% |
| 115 | 13.40 to 13.41 | 0.36 | 0.00 | 0.691 | S 100% |
| 116 | 13.40 to 13.49 | 0.37 | 0.01 | 0.691 | S 97% |
| 117 | 14.03 to 14.04 | 0.29 | 0.00 | 0.668 | S 100% |
| 118 | 14.04 to 14.05 | 0.28 | 0.01 | 0.668 | S 99% |
| 119 | 14.13 to 14.14 | 0.21 | 0.00 | 0.664 | S 100% |
| 120 | 14.13 to 14.14 | 0.21 | 0.00 | 0.664 | S 100% |
| 121 | 14.84 to 15.01 | −0.58 | 0.02 | 0.635 | F 87% |
| 122 | 14.93 to 15.22 | −0.54 | 0.01 | 0.630 | F 86% |
| 123 | 16.34 to 16.54 | −0.33 | 0.01 | 0.579 | F 87% |
| 124 | 16.42 to 16.56 | −0.32 | 0.00 | 0.577 | F 87% |
| 125 | 17.19 to 17.41 | −0.31 | 0.01 | 0.548 | F 86% |
| 126 | 17.44 to 18.13 | −0.25 | 0.03 | 0.532 | F 86% |

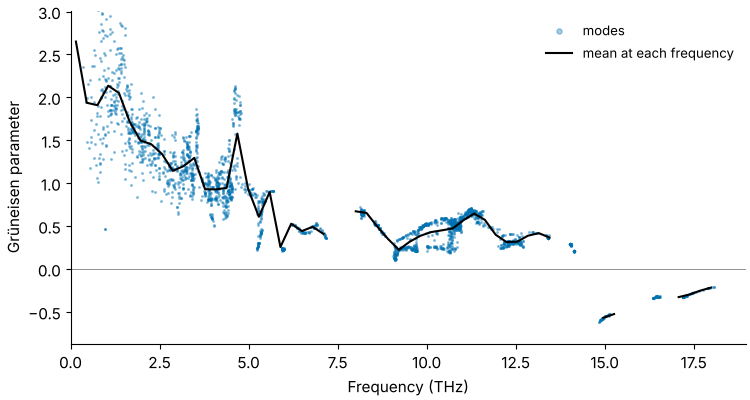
The volume Grüneisen parameters of 2,500 modes of S1 picked at random from the mesh, of which 7 lie outside the plot. A positive one softens as the crystal swells. Modes with a negative one hold 3.2% of the heat capacity at 300 K.

#### Expansion to first order

Warming at a fixed cell builds up a thermal pressure, positive in compression, whose slope with temperature is Σ c·γᵢ/V over the modes, where c is a mode's heat capacity. Letting the cell yield turns that into α = S·Σ c·γ/V. At 300 K, Cv = 2.5977 k per atom and V = 21.620 Å³ per atom, so Cv/V = 1.6589 MPa/K.

| Direction | γ, weighted by heat capacity | Thermal pressure's slope (MPa/K) | α (10⁻⁶/K) |
| --- | --- | --- | --- |
| xx | 0.903 | 1.497 | 8.26 |
| yy | 0.879 | 1.458 | 5.65 |
| zz | 0.819 | 1.359 | 55.85 |
| yz | −0.062 | −0.103 | −26.94 |
| xz | 0.000 | 0.000 | 0.02 |
| xy | 0.000 | 0.000 | 0.00 |

The first three add up to a volume coefficient of 69.8×10⁻⁶/K, and the shears are engineering strains. The tensor's principal values are 2.3, 8.3, 59.2×10⁻⁶/K. Zero-point motion alone swells the static cell by 0.50% in volume. The heat capacity at constant pressure adds T·V·α·C·α, which is 0.0466 k per atom at 300 K.

| T (K) | γ = αBV/Cv | α along a (10⁻⁶/K) | along b | along c | α volume | Volume over the static one (%) | Cp (J/(K mol of atoms)) |
| --- | --- | --- | --- | --- | --- | --- | --- |
| 30 | 2.404 | 1.72 | −1.09 | 28.59 | 29.28 | 0.542 | 3.181 |
| 40 | 2.095 | 2.42 | −0.68 | 36.15 | 37.64 | 0.575 | 4.698 |
| 50 | 1.881 | 3.05 | −0.15 | 41.51 | 43.89 | 0.616 | 6.107 |
| 75 | 1.539 | 4.32 | 1.14 | 49.17 | 53.64 | 0.740 | 9.140 |
| 100 | 1.318 | 5.29 | 2.22 | 52.81 | 59.07 | 0.881 | 11.776 |
| 125 | 1.167 | 6.06 | 3.10 | 54.73 | 62.49 | 1.033 | 14.088 |
| 150 | 1.064 | 6.66 | 3.79 | 55.81 | 64.78 | 1.193 | 16.032 |
| 200 | 0.943 | 7.47 | 4.74 | 56.82 | 67.49 | 1.524 | 18.897 |
| 250 | 0.879 | 7.96 | 5.31 | 57.23 | 68.93 | 1.865 | 20.754 |
| 300 | 0.842 | 8.26 | 5.66 | 57.41 | 69.75 | 2.212 | 21.987 |
| 350 | 0.818 | 8.45 | 5.90 | 57.49 | 70.27 | 2.562 | 22.839 |
| 400 | 0.803 | 8.59 | 6.06 | 57.54 | 70.61 | 2.915 | 23.454 |
| 450 | 0.792 | 8.68 | 6.17 | 57.57 | 70.84 | 3.268 | 23.916 |
| 500 | 0.784 | 8.75 | 6.25 | 57.58 | 71.01 | 3.623 | 24.276 |

Under 30 K the mesh is too coarse for the few modes that count. By 600 K the strain from warming has passed 1.7% in the mean or 3% in one direction, and a theory of first order gives no value.

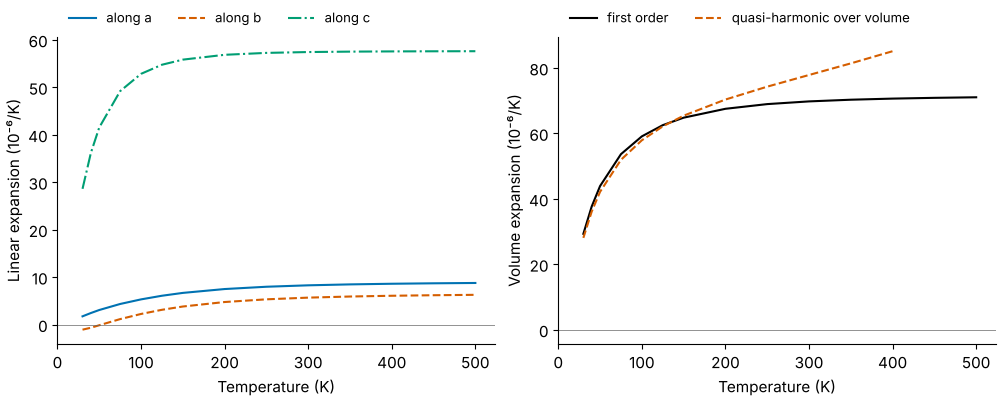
The coefficients of thermal expansion of S1, along the conventional cell's axes to first order (left) and of its volume (right). The first-order curves end before the strain from warming passes 1.7% in the mean or 3% in one direction. The quasi-harmonic curve ends where its least free energy leaves the volumes in the fit, or at 1,000 K.

#### The quasi-harmonic approximation over volume

At each of these volumes the cell's shape and the atoms were relaxed in the static potential, and the phonons were calculated again. Energies are in meV per atom, the static one being measured from the static minimum.

| Change (%) | Volume (Å³/atom) | Static energy | Static pressure (GPa) | Lowest mode (THz) | Mean (THz) | Phonons' free energy at 0 K | 300 K | 600 K | 900 K | In the fit |
| --- | --- | --- | --- | --- | --- | --- | --- | --- | --- | --- |
| −3.5 | 20.863 | 1.93 | 0.878 | 0.15 | 7.486 | 46.44 | 1.48 | −113.58 | −267.28 | yes |
| −2.0 | 21.187 | 0.59 | 0.458 | 0.13 | 7.447 | 46.20 | 0.61 | −115.27 | −269.81 | yes |
| −1.0 | 21.404 | 0.14 | 0.215 | 0.13 | 7.424 | 46.06 | 0.06 | −116.33 | −271.39 | yes |
| 0.0 | 21.620 | 0.00 | 0.000 | 0.11 | 7.402 | 45.92 | −0.53 | −117.49 | −273.11 | yes |
| 1.0 | 21.836 | 0.13 | −0.187 | 0.09 | 7.382 | 45.80 | −1.08 | −118.56 | −274.71 | yes |
| 2.0 | 22.052 | 0.49 | −0.347 | 0.08 | 7.365 | 45.69 | −1.59 | −119.57 | −276.21 | yes |
| 3.5 | 22.376 | 1.40 | −0.543 | 0.05 | 7.342 | 45.55 | −2.35 | −121.05 | −278.43 | yes |
| 5.0 | 22.701 | 2.66 | −0.694 | 0.06i | 7.324 | 45.44 | −3.00 | −122.35 | −280.36 | no |
| 7.0 | 23.133 | 4.74 | −0.835 | 0.11i | 7.305 | 45.32 | −3.91 | −124.16 | −283.08 | no |
| 9.5 | 23.674 | 7.77 | −0.957 | 0.13i | 7.284 | 45.19 | −4.96 | −126.26 | −286.23 | no |

Modes that are imaginary or under 0.1 THz are left out of the sums, and take their entropy with them. So the fit uses the longest run of volumes round the static one in which a real lowest mode keeps a third of its frequency, the share that is left out changes by under 0.05%, the cell relaxed, and the results lie on smooth curves.

The static energy is fitted by a third-order Birch–Murnaghan curve, which gives the calculated pressures within 0.01 GPa, and the phonons' free energy by a parabola, which misses it at 300 K by at most 0.027 meV per atom. Their sum F is least at the equilibrium volume. There B = V·∂²F/∂V², α = (∂s/∂V)/B with s the entropy, and Cp = Cv + T·V·B·α².

| T (K) | Volume (Å³/atom) | B (GPa) | α volume (10⁻⁶/K) | The same to first order | Cp (J/(K mol of atoms)) |
| --- | --- | --- | --- | --- | --- |
| 0 | 21.7211 | 19.6 | 0.0 | 0.0 | 0.000 |
| 50 | 21.7442 | 19.3 | 42.1 | 43.9 | 6.139 |
| 75 | 21.7703 | 19.0 | 51.9 | 53.6 | 9.165 |
| 100 | 21.8002 | 18.7 | 57.9 | 59.1 | 11.796 |
| 125 | 21.8327 | 18.3 | 62.1 | 62.5 | 14.104 |
| 150 | 21.8679 | 17.9 | 65.4 | 64.8 | 16.045 |
| 200 | 21.9421 | 17.2 | 70.3 | 67.5 | 18.903 |
| 250 | 22.0219 | 16.5 | 74.3 | 68.9 | 20.759 |
| 300 | 22.1055 | 15.7 | 77.8 | 69.8 | 21.994 |
| 350 | 22.1936 | 15.0 | 81.4 | 70.3 | 22.855 |
| 400 | 22.2863 | 14.2 | 85.1 | 70.6 | 23.485 |

By 450 K the least free energy has left the volumes in the fit, and no value is given.

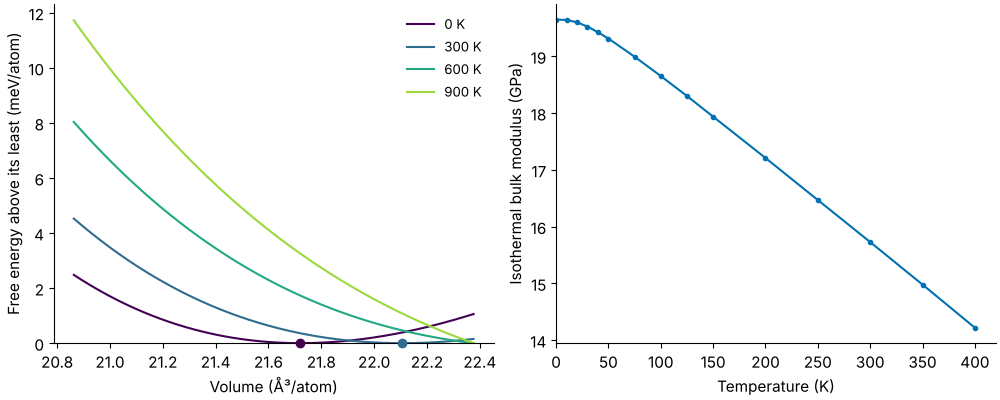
The fitted quasi-harmonic free energy of S1 against volume, each curve measured from its own lowest value, with a dot on each minimum that lies inside the range (left). The bulk modulus is the curvature at the minimum (right).

#### Error bars

The first-order calculation was repeated with a supercell of 168 atoms, a mesh of 10×6×2 and strains of ±1.0%. Its lowest mode is 0.12i THz. At 300 K the two runs give the following.

| Run | α along a (10⁻⁶/K) | along b | along c | α volume | γ = αBV/Cv | Static B (GPa) | Cp (J/(K mol of atoms)) | Entropy (J/(K mol of atoms)) |
| --- | --- | --- | --- | --- | --- | --- | --- | --- |
| Main | 8.26 | 5.66 | 57.41 | 69.75 | 0.84 | 20.01 | 21.99 | 28.86 |
| Repeated | 8.33 | 4.59 | 59.23 | 71.97 | 0.87 | 20.08 | 21.99 | 28.87 |

The fit over volume was repeated without an outer volume.

| Fit | B (GPa) | α volume (10⁻⁶/K) |
| --- | --- | --- |
| All volumes | 15.73 | 77.82 |
| Without the smallest | 15.98 | 76.00 |

The potential was tested against r²SCAN+rVV10 in a cell of 42 atoms of S1, at rest and with every atom moved at random by about 0.06 Å along each axis, one way and then the opposite way. The part of the forces that changes sign is harmonic, and the part that keeps its sign is anharmonic.

| Part | DFT's rms force (eV/Å) | The potential's over DFT's, by least squares | Rms miss |
| --- | --- | --- | --- |
| Harmonic | 1.1355 | 1.03 | 5% |
| Anharmonic | 0.2664 | 1.01 | 4% |

Scaling each set of constants to match DFT gives a further row. The expansion goes as the cubic constants over the square of the harmonic ones, γ as their plain ratio, B as the harmonic ones, and the entropy as −1.5R times their logarithm.

| Value | Source | Arithmetic | Change |
| --- | --- | --- | --- |
| Volume expansion, first order (10⁻⁶/K) | supercell, mesh and strain | 71.97 − 69.75 | 2.22 |
| Volume expansion, first order (10⁻⁶/K) | the two theories | 77.82 − 69.75 | 8.07 |
| Volume expansion, first order (10⁻⁶/K) | the overall force ratio to DFT | 69.75 × (1.03²/1.01 − 1) | 3.52 |
| Volume expansion, quasi-harmonic over volume (10⁻⁶/K) | the two theories | 69.75 − 77.82 | −8.07 |
| Volume expansion, quasi-harmonic over volume (10⁻⁶/K) | the fit's range | 76.00 − 77.82 | −1.82 |
| Volume expansion, quasi-harmonic over volume (10⁻⁶/K) | the overall force ratio to DFT | 77.82 × (1.03²/1.01 − 1) | 3.92 |
| Grüneisen parameter, αBV/Cv | supercell, mesh and strain | 0.87 − 0.84 | 0.03 |
| Grüneisen parameter, αBV/Cv | the two theories | 8.07 × 0.0121, which is BV/Cv in 10⁶ K | 0.10 |
| Grüneisen parameter, αBV/Cv | the overall force ratio to DFT | 0.84 × (1.03/1.01 − 1) | 0.02 |
| Cp (J/(K mol of atoms)) | supercell, mesh and strain | 21.99 − 21.99 | 0.00 |
| Cp (J/(K mol of atoms)) | the expansion's bar | 2 × 9.08/69.75 × 0.39, which is Cp − Cv | 0.10 |
| Vibrational entropy (J/(K mol of atoms)) | supercell, mesh and strain | 28.87 − 28.86 | 0.01 |
| Vibrational entropy (J/(K mol of atoms)) | the overall force ratio to DFT | 1.5R × ln 1.03 | 0.37 |
| Static bulk modulus (GPa) | supercell, mesh and strain | 20.08 − 20.01 | 0.07 |
| Static bulk modulus (GPa) | the overall force ratio to DFT | 20.01 × (1/1.03 − 1) | −0.58 |
| Bulk modulus, quasi-harmonic over volume (GPa) | the fit's range | 15.98 − 15.73 | 0.25 |
| Bulk modulus, quasi-harmonic over volume (GPa) | the overall force ratio to DFT | 15.73 × (1/1.03 − 1) | −0.46 |

A value's bar is the root of the sum of the squares of its changes, and at least one in the last place that is printed.

### The polymorph's values

| At 300 K | Value | Error bar | The bar covers |
| --- | --- | --- | --- |
| Volume expansion, first order (10⁻⁶/K) | 69.8 | ±9.1 | supercell, mesh and strain; the two theories; the overall force ratio to DFT |
| Volume expansion, quasi-harmonic over volume (10⁻⁶/K) | 77.8 | ±9.2 | the two theories; the fit's range; the overall force ratio to DFT |
| Grüneisen parameter, αBV/Cv | 0.84 | ±0.11 | supercell, mesh and strain; the two theories; the overall force ratio to DFT |
| Cp (J/(K mol of atoms)) | 21.99 | ±0.10 | supercell, mesh and strain; the expansion's bar |
| Vibrational entropy (J/(K mol of atoms)) | 28.86 | ±0.37 | supercell, mesh and strain; the overall force ratio to DFT |
| Static bulk modulus (GPa) | 20.0 | ±0.6 | supercell, mesh and strain; the overall force ratio to DFT |
| Bulk modulus, quasi-harmonic over volume (GPa) | 15.7 | ±0.5 | the fit's range; the overall force ratio to DFT |
| Cp (J/(g K)) | 0.340 | ±0.002 | supercell, mesh and strain; the expansion's bar |
| Debye temperature of the hot limit, from the mean square frequency (K) | 535 | not calculated | nothing |

The linear expansion of S1 at 300 K, to first order and in 10⁻⁶/K, is:

| Run | Along a | Along b | Along c | Least principal value | Middle | Greatest |
| --- | --- | --- | --- | --- | --- | --- |
| Main | 8.3 | 5.7 | 57.4 | 2.3 | 8.3 | 59.2 |
| Repeated with other settings | 8.3 | 4.6 | 59.2 | 3.2 | 8.3 | 60.4 |

As a test, six supercells were drawn from the harmonic phonons' own distribution of displacements, with zero-point motion. This is the rms force that the harmonic constants miss in them, as a share of the whole, at the first of 100, 300 and 600 K where it passes 40%. A large share need not shift an element's mean frequency much.

| T (K) | All atoms of S1 | F | S | Sb | W |
| --- | --- | --- | --- | --- | --- |
| 600 | 32% | 54% | 31% | 44% | 16% |

No bar covers anharmonicity beyond the quasi-harmonic level or the functional's error. The test against DFT enters only as overall ratios of the forces in a fixed cell, and strains nothing, so the potential's error can be far over these bars, most of all in the bulk modulus. With the force constants interpolated between the supercell's own wave vectors, S1 has imaginary modes down to 0.12i THz, which are left out of any sum that meets them. At q = (0, −1/8, 0) in the conventional cell's reciprocal axes, interpolation gives 0.12i THz, and a supercell that holds that wave vector gives 0.16 THz. So that mode is an artefact of the interpolation. For F in S1 54% of the rms force isn't harmonic at 600 K, so that element's motion is rough from there. No separate long-range electric term is added to the phonons, so the splitting of longitudinal from transverse optical modes is missing at Γ and rough near it. Values above room temperature assume that the phase survives.

The route over volume fits a parabola to the phonons' free energy and entropy. On the same volumes, other polynomials give:

| T (K) | Fit | Volume expansion (10⁻⁶/K) | Bulk modulus (GPa) |
| --- | --- | --- | --- |
| 300 | Parabola, as above | 77.8 | 15.7 |
| 300 | Cubic | 72.3 | 16.8 |
| 300 | Quartic | 72.4 | 16.7 |

So these quasi-harmonic values hang on the fit's order, which no bar covers. The higher orders also follow the noise more, so they don't replace the parabola's.

Further known sources of error: the form of the fit or interpolation.

## Thermal conductivity of the lattice of polymorph S1

The phonons here are calculated in the learned interatomic potential that was used for the structure search.

Phonons carry heat in two ways. Each mode travels as a particle until it is scattered, which gives κ = Σ c·v·v·τ/V from its heat capacity c, group velocity v and lifetime τ. Where branches lie closer together than their widths, heat also passes between them like a wave. That second part, the coherence, comes from the terms of the Green–Kubo formula that join two different branches at one wave vector, each weighted by a Lorentzian of their difference in frequency with the sum of their widths. It is negligible in simple crystals, but its share grows with temperature, and it can dominate in large or soft cells. Both need the modes' widths, and so the cubic part of the energy.

### Polymorph S1

The structure (42 atoms in the primitive cell) is at rest in the potential, and its harmonic constants come from a supercell of 252 atoms.

#### How anharmonic it is

Six supercells were drawn at each temperature from the harmonic phonons' own distribution of displacements, with zero-point motion and without modes under 0.3 THz. The measure is the rms of the force that the harmonic constants miss, over the rms of the whole force. Perturbation theory is taken here to be rough where that passes 0.4.

| T (K) | All atoms | F | S | Sb | W |
| --- | --- | --- | --- | --- | --- |
| 100 | 0.166 | 0.239 | 0.153 | 0.215 | 0.106 |
| 300 | 0.244 | 0.390 | 0.212 | 0.351 | 0.123 |
| 600 | 0.324 | 0.537 | 0.306 | 0.441 | 0.163 |

#### Third-order force constants

Each atom of the primitive cell was moved by ±0.03 Å along each axis, together with each atom within 6.05 Å of it, in a supercell of 168 atoms. That took 63,288 supercells. From the force F on a third atom, Φ = −[F(+,+) − F(+,−) − F(−,+) + F(−,−)]/(4h²), where h is the step. The constants were kept for the 36,786 ordered sets of three atoms, the first in the primitive cell, that all lie within that range of one another. They should not depend on the order of the three, and averaging over the orders changed them by 0.50%. They should also sum to zero over any one atom, since moving the whole crystal costs nothing. The cut-off breaks that rule slightly, and restoring it changed them by 0.96%.

#### Widths

A mode decays into two others, or merges with one, at a rate given by the golden rule, and its width is that rate over 2π. The sum runs over a mesh of 120 wave vectors, of which 44 are distinct, with tetrahedra for the conservation of energy. Natural isotopes add a width that doesn't depend on temperature. Widths here are full widths in THz, and a lifetime is τ = 1/(2π × width). These are the optical modes at Γ. The rule fails for a mode that is wider than its frequency, and overstates the isotopes' width in a flat branch. No separate long-range electric term is added to the phonons, so the splitting of longitudinal from transverse optical modes is missing at Γ and rough near it.

| Mode | THz | Width at 100 K | 300 K | 600 K | From isotopes | Lifetime at 300 K (ps) |
| --- | --- | --- | --- | --- | --- | --- |
| 4 | 0.43 | 0.0050 | 0.0158 | 0.0318 | 0.0000 | 10.1 |
| 5 | 0.50 | 0.0036 | 0.0112 | 0.0225 | 0.0000 | 14.2 |
| 6 | 0.64 | 0.0240 | 0.0763 | 0.1535 | 0.0000 | 2.09 |
| 7 | 0.88 | 0.0184 | 0.0581 | 0.1168 | 0.0000 | 2.74 |
| 8 | 1.01 | 0.0067 | 0.0219 | 0.0443 | 0.0000 | 7.25 |
| 9 | 1.20 | 0.0145 | 0.0473 | 0.0954 | 0.0000 | 3.36 |
| 10 | 1.26 | 0.0431 | 0.1392 | 0.2807 | 0.0000 | 1.14 |
| 11 | 1.32 | 0.0341 | 0.1071 | 0.2153 | 0.0000 | 1.49 |
| 12 | 1.42 | 0.0149 | 0.0489 | 0.0987 | 0.0001 | 3.25 |
| 13 | 1.44 | 0.0263 | 0.0859 | 0.1735 | 0.0001 | 1.85 |
| 14 | 1.51 | 0.0319 | 0.1021 | 0.2059 | 0.0001 | 1.56 |
| 15 | 1.78 | 0.0302 | 0.0983 | 0.1983 | 0.0001 | 1.62 |
| 16 | 1.99 | 0.0447 | 0.1419 | 0.2855 | 0.0004 | 1.12 |
| 17 | 2.02 | 0.0462 | 0.1485 | 0.2992 | 0.0011 | 1.06 |
| 18 | 2.06 | 0.0854 | 0.2667 | 0.5358 | 0.0003 | 0.596 |
| 19 | 2.27 | 0.0355 | 0.1114 | 0.2239 | 0.0001 | 1.43 |
| 20 | 2.32 | 0.0732 | 0.2353 | 0.4740 | 0.0001 | 0.676 |
| 21 | 2.49 | 0.0558 | 0.1784 | 0.3602 | 0.0008 | 0.888 |
| 22 | 2.51 | 0.0672 | 0.2100 | 0.4219 | 0.0005 | 0.756 |
| 23 | 2.80 | 0.0676 | 0.2190 | 0.4423 | 0.0002 | 0.726 |
| 24 | 2.84 | 0.0092 | 0.0309 | 0.0632 | 0.0001 | 5.12 |
| 25 | 2.86 | 0.0049 | 0.0168 | 0.0345 | 0.0001 | 9.43 |
| 26 | 2.95 | 0.0472 | 0.1483 | 0.2985 | 0.0004 | 1.07 |
| 27 | 3.03 | 0.0343 | 0.1089 | 0.2194 | 0.0002 | 1.46 |
| 28 | 3.14 | 0.0379 | 0.1187 | 0.2387 | 0.0005 | 1.34 |
| 29 | 3.23 | 0.0434 | 0.1407 | 0.2842 | 0.0018 | 1.12 |
| 30 | 3.25 | 0.0566 | 0.1811 | 0.3651 | 0.0023 | 0.868 |
| 31 | 3.33 | 0.0868 | 0.2628 | 0.5265 | 0.0005 | 0.604 |
| 32 | 3.36 | 0.0447 | 0.1395 | 0.2806 | 0.0013 | 1.13 |
| 33 | 3.40 | 0.0402 | 0.1236 | 0.2485 | 0.0014 | 1.27 |
| 34 | 3.56 | 0.0788 | 0.2472 | 0.4976 | 0.0021 | 0.638 |
| 35 | 3.57 | 0.0720 | 0.2199 | 0.4412 | 0.0003 | 0.723 |
| 36 | 3.67 | 0.0012 | 0.0038 | 0.0077 | 0.0001 | 40.6 |
| 37 | 3.70 | 0.0026 | 0.0078 | 0.0157 | 0.0002 | 19.9 |
| 38 | 3.88 | 0.0366 | 0.1125 | 0.2261 | 0.0008 | 1.40 |
| 39 | 3.94 | 0.0386 | 0.1206 | 0.2429 | 0.0010 | 1.31 |
| 40 | 4.04 | 0.0674 | 0.2189 | 0.4428 | 0.0003 | 0.726 |
| 41 | 4.08 | 0.0294 | 0.0995 | 0.2023 | 0.0005 | 1.59 |
| 42 | 4.24 | 0.0463 | 0.1395 | 0.2795 | 0.0008 | 1.13 |
| 43 | 4.37 | 0.0675 | 0.2026 | 0.4062 | 0.0023 | 0.777 |
| 44 | 4.41 | 0.0057 | 0.0171 | 0.0342 | 0.0009 | 8.83 |
| 45 | 4.42 | 0.0011 | 0.0035 | 0.0071 | 0.0007 | 38.0 |
| 46 | 4.47 | 0.0048 | 0.0147 | 0.0297 | 0.0019 | 9.59 |
| 47 | 4.55 | 0.1058 | 0.3221 | 0.6466 | 0.0030 | 0.490 |
| 48 | 4.58 | 0.0810 | 0.2493 | 0.5018 | 0.0038 | 0.629 |
| 49 | 4.64 | 0.0057 | 0.0182 | 0.0369 | 0.0005 | 8.50 |
| 50 | 4.64 | 0.0052 | 0.0168 | 0.0340 | 0.0003 | 9.33 |
| 51 | 4.67 | 0.0024 | 0.0079 | 0.0161 | 0.0002 | 19.5 |
| 52 | 4.67 | 0.0083 | 0.0260 | 0.0525 | 0.0003 | 6.05 |
| 53 | 4.72 | 0.0925 | 0.2817 | 0.5657 | 0.0007 | 0.564 |
| 54 | 5.22 | 0.0576 | 0.1667 | 0.3331 | 0.0007 | 0.951 |
| 55 | 5.24 | 0.0654 | 0.1877 | 0.3748 | 0.0089 | 0.810 |
| 56 | 5.43 | 0.0023 | 0.0087 | 0.0180 | 0.0010 | 16.5 |
| 57 | 5.76 | 0.0031 | 0.0109 | 0.0225 | 0.0000 | 14.6 |
| 58 | 5.76 | 0.0033 | 0.0113 | 0.0233 | 0.0000 | 14.0 |
| 59 | 5.99 | 0.0457 | 0.1344 | 0.2694 | 0.0083 | 1.12 |
| 60 | 6.00 | 0.0478 | 0.1399 | 0.2801 | 0.0000 | 1.14 |
| 61 | 6.22 | 0.0678 | 0.2027 | 0.4062 | 0.0000 | 0.785 |
| 62 | 6.74 | 0.0825 | 0.2305 | 0.4606 | 0.0000 | 0.690 |
| 63 | 6.91 | 0.0555 | 0.1598 | 0.3192 | 0.0001 | 0.995 |
| 64 | 7.18 | 0.0925 | 0.2458 | 0.4856 | 0.0000 | 0.648 |
| 65 | 8.15 | 0.1099 | 0.2833 | 0.5581 | 0.0020 | 0.558 |
| 66 | 8.25 | 0.1000 | 0.2576 | 0.5077 | 0.0000 | 0.618 |
| 67 | 8.52 | 0.0504 | 0.1423 | 0.2833 | 0.0000 | 1.12 |
| 68 | 8.53 | 0.0525 | 0.1451 | 0.2883 | 0.0150 | 0.994 |
| 69 | 9.04 | 0.0337 | 0.0927 | 0.1844 | 0.0019 | 1.68 |
| 70 | 9.06 | 0.0203 | 0.0589 | 0.1181 | 0.0079 | 2.38 |
| 71 | 9.06 | 0.0230 | 0.0658 | 0.1315 | 0.0178 | 1.91 |
| 72 | 9.07 | 0.0169 | 0.0508 | 0.1024 | 0.0011 | 3.07 |
| 73 | 9.44 | 0.0404 | 0.1174 | 0.2356 | 0.0109 | 1.24 |
| 74 | 9.47 | 0.0423 | 0.1205 | 0.2408 | 0.0151 | 1.17 |
| 75 | 9.53 | 0.0197 | 0.0599 | 0.1211 | 0.0077 | 2.36 |
| 76 | 9.53 | 0.0247 | 0.0751 | 0.1519 | 0.0101 | 1.87 |
| 77 | 9.72 | 0.0071 | 0.0250 | 0.0513 | 0.0061 | 5.11 |
| 78 | 9.76 | 0.0070 | 0.0258 | 0.0532 | 0.0064 | 4.93 |
| 79 | 9.93 | 0.0075 | 0.0260 | 0.0530 | 0.0125 | 4.14 |
| 80 | 9.99 | 0.0252 | 0.0633 | 0.1244 | 0.0026 | 2.41 |
| 81 | 10.01 | 0.0254 | 0.0651 | 0.1284 | 0.0144 | 2.00 |
| 82 | 10.43 | 0.0031 | 0.0100 | 0.0201 | 0.0056 | 10.2 |
| 83 | 10.49 | 0.0042 | 0.0140 | 0.0285 | 0.0115 | 6.25 |
| 84 | 10.57 | 0.0050 | 0.0171 | 0.0348 | 0.0050 | 7.21 |
| 85 | 10.59 | 0.0047 | 0.0164 | 0.0335 | 0.0061 | 7.05 |
| 86 | 10.60 | 0.0045 | 0.0135 | 0.0270 | 0.0127 | 6.07 |
| 87 | 10.71 | 0.0230 | 0.0639 | 0.1274 | 0.0326 | 1.65 |
| 88 | 10.73 | 0.0092 | 0.0267 | 0.0534 | 0.0311 | 2.75 |
| 89 | 10.75 | 0.0040 | 0.0123 | 0.0247 | 0.0600 | 2.20 |
| 90 | 10.76 | 0.0078 | 0.0219 | 0.0437 | 0.0266 | 3.28 |
| 91 | 10.78 | 0.0045 | 0.0137 | 0.0274 | 0.0391 | 3.02 |
| 92 | 10.81 | 0.0069 | 0.0205 | 0.0409 | 0.0284 | 3.26 |
| 93 | 10.86 | 0.0355 | 0.0922 | 0.1816 | 0.0062 | 1.62 |
| 94 | 10.89 | 0.0087 | 0.0247 | 0.0491 | 0.0180 | 3.73 |
| 95 | 10.90 | 0.0049 | 0.0149 | 0.0299 | 0.0354 | 3.17 |
| 96 | 10.94 | 0.0051 | 0.0160 | 0.0323 | 0.0349 | 3.13 |
| 97 | 10.96 | 0.0043 | 0.0134 | 0.0271 | 0.0393 | 3.02 |
| 98 | 10.98 | 0.0028 | 0.0091 | 0.0184 | 0.0120 | 7.56 |
| 99 | 11.01 | 0.0036 | 0.0118 | 0.0239 | 0.0182 | 5.31 |
| 100 | 11.08 | 0.0044 | 0.0139 | 0.0281 | 0.0081 | 7.24 |
| 101 | 11.11 | 0.0046 | 0.0147 | 0.0297 | 0.0101 | 6.41 |
| 102 | 11.25 | 0.0052 | 0.0136 | 0.0268 | 0.0258 | 4.04 |
| 103 | 11.26 | 0.0054 | 0.0148 | 0.0293 | 0.0196 | 4.63 |
| 104 | 11.35 | 0.0057 | 0.0156 | 0.0308 | 0.0097 | 6.31 |
| 105 | 11.52 | 0.0098 | 0.0267 | 0.0528 | 0.0043 | 5.14 |
| 106 | 11.92 | 0.0099 | 0.0252 | 0.0493 | 0.0037 | 5.52 |
| 107 | 11.92 | 0.0114 | 0.0289 | 0.0566 | 0.0054 | 4.64 |
| 108 | 12.03 | 0.0099 | 0.0255 | 0.0501 | 0.0069 | 4.91 |
| 109 | 12.11 | 0.0124 | 0.0328 | 0.0645 | 0.0102 | 3.70 |
| 110 | 12.37 | 0.0118 | 0.0289 | 0.0562 | 0.0395 | 2.33 |
| 111 | 12.48 | 0.0184 | 0.0441 | 0.0857 | 0.0438 | 1.81 |
| 112 | 12.54 | 0.0161 | 0.0388 | 0.0753 | 0.0230 | 2.58 |
| 113 | 12.71 | 0.0248 | 0.0583 | 0.1128 | 0.0144 | 2.19 |
| 114 | 13.39 | 0.0204 | 0.0489 | 0.0950 | 0.0721 | 1.32 |
| 115 | 13.40 | 0.0228 | 0.0534 | 0.1035 | the rule fails | none |
| 116 | 13.50 | 0.0269 | 0.0602 | 0.1157 | the rule fails | none |
| 117 | 14.04 | 0.0248 | 0.0525 | 0.1000 | the rule fails | none |
| 118 | 14.05 | 0.0282 | 0.0593 | 0.1129 | the rule fails | none |
| 119 | 14.13 | 0.0330 | 0.0681 | 0.1292 | the rule fails | none |
| 120 | 14.14 | 0.0285 | 0.0589 | 0.1117 | the rule fails | none |
| 121 | 14.85 | 0.0204 | 0.0723 | 0.1492 | 0.0009 | 2.18 |
| 122 | 14.99 | 0.0179 | 0.0600 | 0.1236 | 0.0012 | 2.60 |
| 123 | 16.37 | 0.0509 | 0.1331 | 0.2616 | 0.0014 | 1.18 |
| 124 | 16.42 | 0.0572 | 0.1753 | 0.3526 | 0.0006 | 0.905 |
| 125 | 17.19 | 0.0396 | 0.1032 | 0.2020 | 0.0000 | 1.54 |
| 126 | 18.15 | 0.1034 | 0.2248 | 0.4260 | 0.0000 | 0.708 |

Over the whole mesh at 300 K, with the branches numbered by frequency and the means weighted by heat capacity:

| Branch | Mean THz | Heat capacity (kJ/(m³ K)) | Mean speed (km/s) | Mean width (THz) | Particle conductivity (mW/(m K)) |
| --- | --- | --- | --- | --- | --- |
| 1 | 0.70 | 14.8 | 0.801 | 0.0537 | 29.0 |
| 2 | 0.77 | 15.1 | 0.729 | 0.0561 | 20.3 |
| 3 | 0.88 | 15.1 | 0.725 | 0.0518 | 15.1 |
| 4 | 0.97 | 15.2 | 0.715 | 0.0572 | 13.9 |
| 5 | 1.08 | 15.2 | 0.766 | 0.0533 | 45.9 |
| 6 | 1.15 | 15.2 | 0.543 | 0.0594 | 12.0 |
| 7 | 1.25 | 15.2 | 0.502 | 0.0637 | 10.0 |
| 8 | 1.34 | 15.1 | 0.733 | 0.0760 | 83.6 |
| 9 | 1.43 | 15.1 | 0.583 | 0.0815 | 13.8 |
| 10 | 1.52 | 15.1 | 0.611 | 0.0848 | 19.8 |
| 11 | 1.60 | 15.1 | 0.526 | 0.0855 | 6.2 |
| 12 | 1.66 | 15.1 | 0.496 | 0.0865 | 5.7 |
| 13 | 1.75 | 15.1 | 0.796 | 0.0871 | 29.6 |
| 14 | 1.84 | 15.1 | 0.557 | 0.0986 | 11.1 |
| 15 | 1.96 | 15.1 | 0.512 | 0.1088 | 8.0 |
| 16 | 2.04 | 15.1 | 0.342 | 0.1245 | 1.3 |
| 17 | 2.13 | 15.1 | 0.512 | 0.1148 | 25.1 |
| 18 | 2.22 | 15.0 | 0.570 | 0.1433 | 12.4 |
| 19 | 2.34 | 15.0 | 0.890 | 0.1253 | 97.1 |
| 20 | 2.44 | 15.0 | 1.318 | 0.1375 | 130.1 |
| 21 | 2.53 | 15.0 | 0.526 | 0.1878 | 3.8 |
| 22 | 2.62 | 15.0 | 0.519 | 0.1998 | 10.0 |
| 23 | 2.72 | 15.0 | 0.636 | 0.1809 | 14.2 |
| 24 | 2.82 | 14.9 | 0.697 | 0.1409 | 91.7 |
| 25 | 2.92 | 14.9 | 0.928 | 0.1207 | 50.5 |
| 26 | 3.01 | 14.9 | 0.983 | 0.1192 | 143.8 |
| 27 | 3.10 | 14.9 | 0.575 | 0.1338 | 13.6 |
| 28 | 3.18 | 14.9 | 0.836 | 0.1229 | 30.7 |
| 29 | 3.24 | 14.9 | 0.274 | 0.1987 | 2.4 |
| 30 | 3.29 | 14.9 | 0.320 | 0.2113 | 1.7 |
| 31 | 3.35 | 14.8 | 0.286 | 0.1677 | 4.5 |
| 32 | 3.38 | 14.8 | 0.357 | 0.1387 | 5.9 |
| 33 | 3.44 | 14.8 | 0.554 | 0.1287 | 20.8 |
| 34 | 3.51 | 14.8 | 0.469 | 0.1666 | 8.7 |
| 35 | 3.57 | 14.8 | 0.225 | 0.1881 | 2.7 |
| 36 | 3.66 | 14.8 | 1.340 | 0.0810 | 204.8 |
| 37 | 3.83 | 14.7 | 0.659 | 0.1234 | 27.3 |
| 38 | 3.88 | 14.7 | 0.722 | 0.1094 | 27.7 |
| 39 | 3.96 | 14.7 | 1.124 | 0.0899 | 81.1 |
| 40 | 4.02 | 14.7 | 0.772 | 0.0921 | 53.3 |
| 41 | 4.09 | 14.7 | 0.723 | 0.0853 | 66.0 |
| 42 | 4.18 | 14.7 | 0.547 | 0.1257 | 27.3 |
| 43 | 4.25 | 14.6 | 0.727 | 0.1136 | 35.8 |
| 44 | 4.31 | 14.6 | 0.681 | 0.1352 | 32.7 |
| 45 | 4.36 | 14.6 | 0.672 | 0.0799 | 29.5 |
| 46 | 4.39 | 14.6 | 0.520 | 0.1028 | 25.3 |
| 47 | 4.44 | 14.6 | 0.304 | 0.0838 | 7.6 |
| 48 | 4.48 | 14.6 | 0.251 | 0.1096 | 2.8 |
| 49 | 4.51 | 14.6 | 0.300 | 0.0615 | 5.2 |
| 50 | 4.55 | 14.6 | 0.241 | 0.1176 | 1.7 |
| 51 | 4.62 | 14.5 | 0.289 | 0.2528 | 2.1 |
| 52 | 4.76 | 14.5 | 0.598 | 0.2175 | 68.3 |
| 53 | 5.04 | 14.4 | 0.980 | 0.0125 | 127.6 |
| 54 | 5.16 | 14.4 | 0.588 | 0.0846 | 51.1 |
| 55 | 5.29 | 14.3 | 0.222 | 0.1419 | 1.4 |
| 56 | 5.33 | 14.3 | 0.264 | 0.1156 | 2.6 |
| 57 | 5.43 | 14.3 | 0.478 | 0.0671 | 31.2 |
| 58 | 5.46 | 14.3 | 0.483 | 0.0442 | 24.5 |
| 59 | 5.96 | 14.1 | 0.058 | 0.2100 | 0.0 |
| 60 | 5.97 | 14.1 | 0.056 | 0.1975 | 0.0 |
| 61 | 6.37 | 14.0 | 0.322 | 0.2079 | 0.5 |
| 62 | 6.72 | 13.8 | 0.280 | 0.2527 | 0.3 |
| 63 | 6.88 | 13.8 | 0.231 | 0.2318 | 0.2 |
| 64 | 7.10 | 13.7 | 0.206 | 0.2522 | 0.2 |
| 65 | 8.16 | 13.2 | 0.060 | 0.2583 | 0.0 |
| 66 | 8.20 | 13.2 | 0.080 | 0.2723 | 0.0 |
| 67 | 8.66 | 13.0 | 0.317 | 0.1601 | 0.5 |
| 68 | 8.69 | 13.0 | 0.314 | 0.1547 | 0.5 |
| 69 | 9.10 | 12.8 | 0.120 | 0.1736 | 0.1 |
| 70 | 9.12 | 12.8 | 0.112 | 0.1686 | 0.1 |
| 71 | 9.21 | 12.7 | 0.402 | 0.1099 | 2.4 |
| 72 | 9.27 | 12.7 | 0.492 | 0.1185 | 5.2 |
| 73 | 9.43 | 12.6 | 0.615 | 0.0711 | 8.0 |
| 74 | 9.54 | 12.6 | 0.566 | 0.0765 | 7.6 |
| 75 | 9.63 | 12.5 | 0.329 | 0.0973 | 3.7 |
| 76 | 9.66 | 12.5 | 0.205 | 0.0979 | 0.5 |
| 77 | 9.75 | 12.5 | 0.521 | 0.0586 | 9.3 |
| 78 | 9.88 | 12.4 | 0.643 | 0.0382 | 10.8 |
| 79 | 9.98 | 12.4 | 0.566 | 0.0446 | 9.0 |
| 80 | 10.09 | 12.3 | 0.560 | 0.0562 | 7.9 |
| 81 | 10.18 | 12.2 | 0.708 | 0.0503 | 14.1 |
| 82 | 10.33 | 12.2 | 0.714 | 0.0589 | 14.8 |
| 83 | 10.42 | 12.1 | 0.504 | 0.0619 | 7.5 |
| 84 | 10.49 | 12.1 | 0.575 | 0.0501 | 13.9 |
| 85 | 10.62 | 12.0 | 0.206 | 0.0721 | 1.2 |
| 86 | 10.65 | 12.0 | 0.218 | 0.0591 | 1.1 |
| 87 | 10.67 | 12.0 | 0.193 | 0.0801 | 0.6 |
| 88 | 10.69 | 12.0 | 0.183 | 0.0545 | 0.6 |
| 89 | 10.72 | 12.0 | 0.179 | 0.0622 | 0.7 |
| 90 | 10.74 | 12.0 | 0.136 | 0.0592 | 0.3 |
| 91 | 10.76 | 11.9 | 0.222 | 0.0548 | 1.2 |
| 92 | 10.79 | 11.9 | 0.174 | 0.0517 | 0.7 |
| 93 | 10.81 | 11.9 | 0.204 | 0.0536 | 0.9 |
| 94 | 10.85 | 11.9 | 0.174 | 0.0434 | 0.7 |
| 95 | 10.88 | 11.9 | 0.166 | 0.0451 | 0.8 |
| 96 | 10.91 | 11.9 | 0.229 | 0.0529 | 1.1 |
| 97 | 10.93 | 11.9 | 0.138 | 0.0500 | 0.4 |
| 98 | 10.96 | 11.8 | 0.185 | 0.0426 | 0.9 |
| 99 | 11.03 | 11.8 | 0.367 | 0.0346 | 3.5 |
| 100 | 11.11 | 11.8 | 0.378 | 0.0329 | 3.7 |
| 101 | 11.21 | 11.7 | 0.369 | 0.0343 | 3.4 |
| 102 | 11.27 | 11.7 | 0.235 | 0.0403 | 1.7 |
| 103 | 11.32 | 11.7 | 0.273 | 0.0430 | 2.3 |
| 104 | 11.38 | 11.6 | 0.339 | 0.0350 | 4.3 |
| 105 | 11.48 | 11.6 | 0.454 | 0.0317 | 7.4 |
| 106 | 11.60 | 11.5 | 0.834 | 0.0319 | 21.1 |
| 107 | 12.05 | 11.3 | 0.769 | 0.0439 | 16.7 |
| 108 | 12.20 | 11.2 | 0.482 | 0.0567 | 3.5 |
| 109 | 12.30 | 11.1 | 0.514 | 0.0693 | 5.1 |
| 110 | 12.39 | 11.1 | 0.200 | 0.0833 | 0.5 |
| 111 | 12.49 | 11.0 | 0.352 | 0.0738 | 3.4 |
| 112 | 12.55 | 11.0 | 0.262 | 0.0838 | 1.0 |
| 113 | 12.67 | 10.9 | 0.297 | 0.0753 | 2.0 |
| 114 | 12.96 | 10.8 | 0.943 | 0.0676 | 14.1 |
| 115 | 13.40 | 10.5 | 0.010 | the rule fails | 0.0 |
| 116 | 13.41 | 10.5 | 0.065 | the rule fails | 0.2 |
| 117 | 14.04 | 10.2 | 0.011 | the rule fails | 0.0 |
| 118 | 14.04 | 10.1 | 0.015 | the rule fails | 0.0 |
| 119 | 14.14 | 10.1 | 0.011 | the rule fails | 0.0 |
| 120 | 14.14 | 10.1 | 0.012 | the rule fails | 0.0 |
| 121 | 14.91 | 9.7 | 0.276 | 0.0864 | 0.7 |
| 122 | 15.07 | 9.6 | 0.404 | 0.1087 | 1.1 |
| 123 | 16.45 | 8.8 | 0.215 | 0.1178 | 0.2 |
| 124 | 16.49 | 8.8 | 0.141 | 0.1232 | 0.1 |
| 125 | 17.28 | 8.3 | 0.243 | 0.1208 | 0.3 |
| 126 | 17.72 | 8.1 | 0.724 | 0.1522 | 1.7 |

The heat capacity comes to 1.66 MJ/(m³ K), and the last column to 2.16 W/(m K). The mean mode moves at 0.46 km/s and has a width of 0.17 THz, against a mean spacing between branches of 18.13/126 = 0.14 THz. Weighted by the particle conductivity, the median speed is 2.10 km/s, the median lifetime 11 ps and the median mean free path 24 nm.

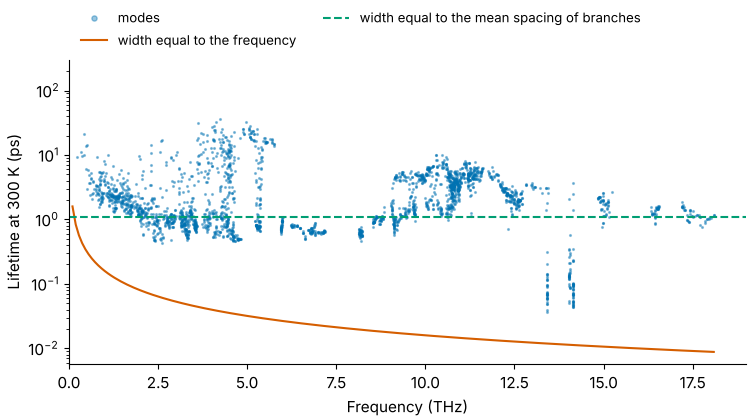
The lifetimes at 300 K of 2,500 modes of S1, picked at random from the mesh's distinct wave vectors. Modes below the dashed line overlap their neighbours, as do some above it where branches crowd. Below the solid line a mode would hardly oscillate, and none of those drawn lies there. The short lifetimes in flat branches from 13.4 THz up are probably artefacts of the rule for isotopes, which fails there.

#### The conductivity

Conductivities are in W/(m K). x, y and z are the Cartesian axes in which the conventional cell's unit vectors are a = (−1.000, 0.000, 0.000), b = (0.000, −1.000, 0.000), c = (−0.150, −0.133, 0.980).

| T (K) | xx | yy | zz | yz | xz | xy | Mean as particles | Mean between branches | Mean in total | Width ÷ frequency, capped at 100%, mean by heat capacity |
| --- | --- | --- | --- | --- | --- | --- | --- | --- | --- | --- |
| 50 | 9.631 | 10.166 | 0.102 | −0.013 | −0.002 | 0.000 | 6.376 | 0.257 | 6.633 | 0.7% |
| 100 | 7.963 | 8.387 | 0.071 | −0.008 | −0.001 | 0.000 | 4.957 | 0.517 | 5.474 | 1.2% |
| 150 | 6.364 | 6.747 | 0.068 | −0.007 | −0.001 | 0.000 | 3.791 | 0.602 | 4.393 | 1.6% |
| 200 | 5.284 | 5.637 | 0.070 | −0.007 | −0.001 | 0.000 | 3.038 | 0.626 | 3.664 | 1.9% |
| 300 | 3.970 | 4.277 | 0.075 | −0.008 | −0.001 | 0.000 | 2.159 | 0.615 | 2.774 | 2.6% |
| 400 | 3.203 | 3.480 | 0.082 | −0.009 | −0.001 | 0.000 | 1.669 | 0.586 | 2.255 | 3.3% |
| 500 | 2.702 | 2.955 | 0.088 | −0.010 | 0.000 | 0.000 | 1.359 | 0.556 | 1.915 | 4.1% |
| 600 | 2.348 | 2.584 | 0.093 | −0.010 | 0.000 | 0.000 | 1.145 | 0.530 | 1.675 | 4.9% |
| 750 | 1.977 | 2.193 | 0.102 | −0.010 | 0.000 | 0.000 | 0.926 | 0.498 | 1.424 | 6.0% |
| 900 | 1.720 | 1.920 | 0.109 | −0.010 | 0.000 | 0.000 | 0.777 | 0.472 | 1.250 | 7.2% |

At 300 K the principal values are 0.0755, 3.97 and 4.28, and the terms between branches give 22% of the mean. From 300 to 600 K the mean goes as T to the power −0.73, where particles with a classical heat capacity would give −1. The value at 50 K hangs on few modes, and is the least sure.

With the heat capacity C, the mean conductivity gives the diffusivity κ/C, which sets how fast a change of temperature spreads, and the effusivity √(κC), which sets how much heat a surface takes up.

| T (K) | κ (W/(m K)) | C (MJ/(m³ K)) | Diffusivity (mm²/s) | Effusivity (W √s/(m² K)) |
| --- | --- | --- | --- | --- |
| 100 | 5.47 | 0.897 | 6.10 | 2220 |
| 300 | 2.77 | 1.66 | 1.67 | 2140 |
| 600 | 1.68 | 1.84 | 0.909 | 1760 |

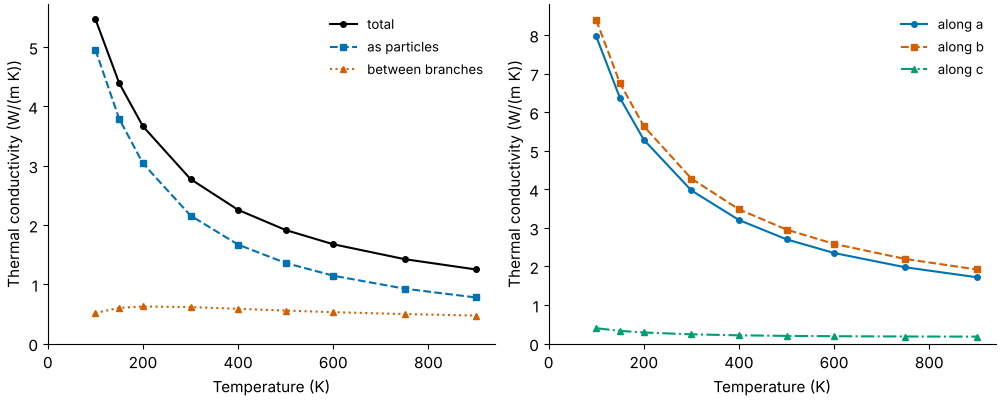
The lattice's thermal conductivity of S1, from the first run (on a mesh, with Lorentzian lines), as the mean over directions with its two parts (left), and in total along the conventional cell's axes (right).

#### Which phonons carry it

| Frequency (THz) | Particle conductivity at 300 K (mW/(m K)) |
| --- | --- |
| 0.00 to 0.91 | 107.0 |
| 0.91 to 1.82 | 197.0 |
| 1.82 to 2.72 | 381.2 |
| 2.72 to 3.63 | 342.0 |
| 3.63 to 4.54 | 592.8 |
| 4.54 to 5.45 | 259.9 |
| 5.45 to 6.35 | 52.6 |
| 6.35 to 7.26 | 1.0 |
| 7.26 to 8.17 | 0.0 |
| 8.17 to 9.08 | 1.1 |
| 9.08 to 9.98 | 46.6 |
| 9.98 to 10.89 | 77.3 |
| 10.89 to 11.80 | 49.7 |
| 11.80 to 12.71 | 32.5 |
| 12.71 to 13.62 | 13.8 |
| 13.62 to 14.52 | 0.0 |
| 14.52 to 15.43 | 1.8 |
| 15.43 to 16.34 | 0.0 |
| 16.34 to 17.25 | 0.4 |
| 17.25 to 18.15 | 1.9 |

| Mean free path up to (nm) | Share of the particle conductivity |
| --- | --- |
| 0.48 | 0.6% |
| 0.96 | 1.5% |
| 1.9 | 3.7% |
| 3.9 | 8.7% |
| 7.7 | 17.6% |
| 15 | 35.5% |
| 31 | 60.3% |
| 62 | 85.1% |

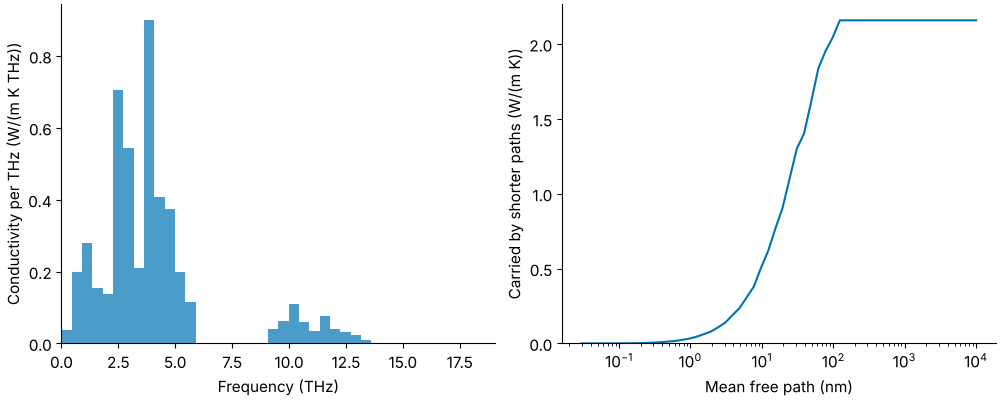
Which phonons of S1 carry the particle part of the conductivity at 300 K, by frequency (left) and accumulated over mean free path (right). Half of it comes from under 3.7 THz, and half from paths shorter than 24 nm.

Walls a distance L apart add a rate of about v/L to each mode. This is the mean conductivity with them, taking the terms between branches as unchanged, beside that of an isotopically pure crystal.

| T (K) | Large crystal | L = 10 nm | L = 30 nm | L = 100 nm | L = 1,000 nm | No isotopes |
| --- | --- | --- | --- | --- | --- | --- |
| 100 | 5.47 | 1.33 | 2.11 | 3.27 | 5.00 | 5.96 |
| 300 | 2.77 | 1.37 | 1.83 | 2.30 | 2.71 | 2.92 |
| 600 | 1.68 | 1.09 | 1.34 | 1.53 | 1.66 | 1.72 |

#### Convergence

At 300 K, as means over directions in W/(m K):

| Run | Wave vectors | Range of the constants (Å) | As particles | Between branches | Total |
| --- | --- | --- | --- | --- | --- |
| Main | 120 | 6.05 | 2.159 | 0.615 | 2.774 |
| Coarser mesh | 48 | 6.05 | 1.727 | 0.785 | 2.512 |
| Coarser mesh and shorter range | 48 | 4.96 | 2.105 | 0.810 | 2.914 |

The conductivity of S1 by mesh, at 300 K in W/(m K):

| Run | Wave vectors | Of those, on the line through Γ along the cell's longest repeat | Along that repeat | Along a | Along b | Along c | Mean | Largest share of the particle part in one mode and its images |
| --- | --- | --- | --- | --- | --- | --- | --- | --- |
| Main | 120 | 2 | 0.0755 | 3.97 | 4.28 | 0.240 | 2.77 | 3% |
| Second run | 120 | 3 | 0.110 | 3.57 | 3.82 | 0.257 | 2.50 | 1% |

The bar below also uses the test against r²SCAN+rVV10 that was made for the thermal expansion, in which the potential's harmonic forces were 1.03 times DFT's, and its anharmonic ones 1.01 times.

The runs' differences give an error bar on the mean at 300 K. Where the finer mesh gives more, what a mesh misses is taken to go as its spacing. The particle part goes as the harmonic constants to the power 3.5, over the square of the cubic ones, and the coherence roughly as the root of the harmonic ones. Scaling each set to match DFT's forces gives the last two rows.

| Source | Arithmetic | Change (W/(m K)) |
| --- | --- | --- |
| Mesh, carried on to an endless one | (2.774 − 2.512)/(∛(120/48) − 1) | 0.733 |
| Range of the constants | 2.914 − 2.512 | 0.402 |
| The potential against DFT, in the particle part | 2.159 × (1.01²/1.03^3.5 − 1) | −0.173 |
| The potential against DFT, in the coherence | 0.615 × (1/√1.03 − 1) | −0.009 |

The root of the sum of their squares is 0.854 W/(m K).

A finite mesh misses the longest sound waves, and relaxation times treat collisions that keep the crystal momentum as if they resisted the flow. Both tend to make the value too low, and leaving out four-phonon scattering and defects makes it too high.

### The polymorph's values

At 300 K the mean is 2.8 ± 0.9 W/(m K). That bar is the mean's alone, and covers the mesh and the range of the third-order constants, and the potential's difference from DFT. It doesn't cover the harmonic supercell's size, four-phonon scattering, the shift of frequencies with temperature or defects, which may matter more.

At 300 K S1 conducts 3.97, 4.28 and 0.240 W/(m K) along its conventional axes a, b and c. Half of its particle part comes from mean free paths under 24 nm, and grains of 30 nm would bring the mean down to 1.83 W/(m K).

The main mesh of S1 misses the sound waves that run straight along the cell's longest repeat. It gives 0.0755 W/(m K) that way at 300 K, against 0.110 on 120 wave vectors, which include them, and the mean goes from 2.77 to 2.50. A mesh that is fine along that line and coarse across it can overstate those waves instead. The bar doesn't cover this, and the anisotropy and the course with temperature in that direction are no surer than these differences. The formula for the coherence counts beating within one layer, chain or molecular unit as flow, even where no force joins that unit to the next. So it can overstate the conductivity across weak bonds, and with it the mean, which the bar doesn't cover. In S1 a shorter range for the third-order constants changes the value by 16%, so it isn't converged in that range. With the force constants interpolated between the supercell's own wave vectors, S1 has imaginary modes down to 0.12i THz, which are left out of any sum that meets them. At q = (0, −1/8, 0) in the conventional cell's reciprocal axes, interpolation gives 0.12i THz, and a supercell that holds that wave vector gives 0.16 THz. So that mode is an artefact of the interpolation. For F in S1 54% of the rms force isn't harmonic at 600 K, so that element's motion is rough from there. No separate long-range electric term is added to the phonons, so the splitting of longitudinal from transverse optical modes is missing at Γ and rough near it. The values are for a perfect crystal, and assume that the phase survives at each temperature.

Further known sources of error: the mesh of k-points or wave vectors.

## Powder patterns and thermal motion of polymorph S1

DFT here is VASP in r²SCAN+rVV10.

The phonons here are calculated in the learned interatomic potential that was used for the structure search.

A powder pattern is how a laboratory would recognise the phase. The lines' places follow from the cell by Bragg's law, λ = 2d sin θ, and their strengths from the structure factor F = Σ f·exp(−2π² g·U·g)·exp(2πi g·r), summed over the atoms. Here g is the reciprocal vector of length 1/d, r an atom's place, U its tensor of mean square displacements, and f its scattering strength. For X-rays f starts at the atomic number and falls with sin θ/λ, and for neutrons it's a fixed length, which doesn't grow with the atomic number. Both come from standard tables for neutral, natural atoms. The wavelength is set to λ = 1.5406 Å (copper Kα₁) throughout.

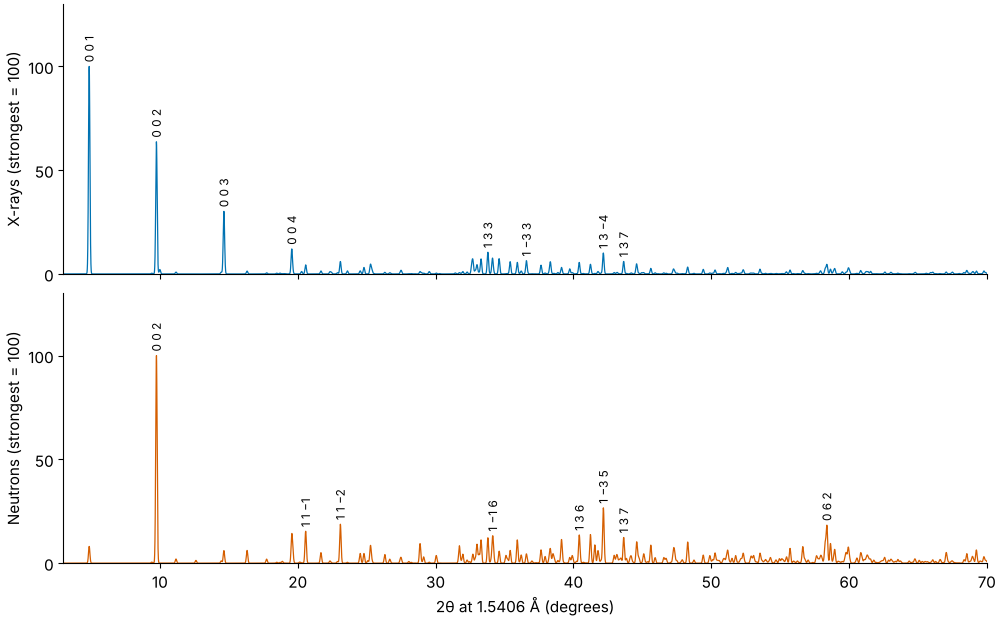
The calculated powder pattern of S1, for X-rays (top) and neutrons (bottom). Lines are given a full width of 0.12°, and some strong peaks are labelled, in the conventional cell of S1, by the reflection that adds the most at their top.

### Polymorph S1

DFT's static cell, in P1, has a = 5.468, b = 9.458 and c = 18.187 Å, with α = 82.7°, β = 81.4° and γ = 90.0°. The thermal strain comes from the learned potential's phonons in twelve strained cells. To first order it is the elastic compliance times Σ E·γ/V, where E is a mode's energy with its zero-point part, γ its Grüneisen tensor and V the volume. At 300 K that gives 0.30%, 0.23% and 1.73% along a, b and c. The cell then has a = 5.485, b = 9.480 and c = 18.501 Å, with α = 82.4°, β = 81.5° and γ = 90.0°, which is 2.2% larger in volume. The fractional coordinates are left as DFT's.

#### Thermal motion

An atom of mass m has U = Σ E·e·e*/(m·ω²), averaged over the mesh's wave vectors and summed over the branches, where E is a mode's energy with its zero-point part and e the atom's part of its eigenvector. These come from the learned potential's harmonic phonons, on a mesh of 14×8×4. A finite mesh misses a little of the longest waves' motion. At 300 K the distinct sites have the following, in Å², with B = 8π²U for the mean.

| Element and Wyckoff letter | x | y | z | Least U | Middle | Greatest | Mean U | B |
| --- | --- | --- | --- | --- | --- | --- | --- | --- |
| F a | 0.6235 | 0.8643 | 0.5332 | 0.0229 | 0.0396 | 0.0632 | 0.0419 | 3.31 |
| F a | 0.6013 | 0.5963 | 0.5006 | 0.0220 | 0.0511 | 0.0570 | 0.0434 | 3.42 |
| F a | 0.1958 | 0.7131 | 0.5721 | 0.0215 | 0.0420 | 0.0820 | 0.0485 | 3.83 |
| F a | 0.7552 | 0.1288 | 0.4512 | 0.0213 | 0.0420 | 0.0821 | 0.0485 | 3.83 |
| F a | 0.0908 | 0.2443 | 0.5226 | 0.0222 | 0.0510 | 0.0569 | 0.0434 | 3.42 |
| F a | 0.1456 | 0.9771 | 0.4888 | 0.0229 | 0.0394 | 0.0635 | 0.0419 | 3.31 |
| S a | 0.3249 | 0.2143 | 0.3245 | 0.0186 | 0.0258 | 0.0522 | 0.0322 | 2.54 |
| S a | 0.1223 | 0.5181 | 0.4146 | 0.0167 | 0.0224 | 0.0348 | 0.0246 | 1.94 |
| S a | 0.8855 | 0.7070 | 0.7588 | 0.0167 | 0.0224 | 0.0479 | 0.0290 | 2.29 |
| S a | 0.6225 | 0.9169 | 0.2863 | 0.0179 | 0.0231 | 0.0371 | 0.0260 | 2.05 |
| S a | 0.6920 | 0.5228 | 0.2772 | 0.0217 | 0.0299 | 0.0389 | 0.0302 | 2.38 |
| S a | 0.9588 | 0.3179 | 0.7455 | 0.0219 | 0.0295 | 0.0389 | 0.0301 | 2.38 |
| S a | 0.6316 | 0.1334 | 0.2638 | 0.0166 | 0.0224 | 0.0479 | 0.0290 | 2.29 |
| S a | 0.2220 | 0.9940 | 0.6619 | 0.0190 | 0.0250 | 0.0373 | 0.0271 | 2.14 |
| S a | 0.9113 | 0.0669 | 0.0983 | 0.0051 | 0.0052 | 0.0116 | 0.0073 | 0.58 |
| S a | 0.4102 | 0.9004 | 0.0995 | 0.0052 | 0.0053 | 0.0119 | 0.0075 | 0.59 |
| S a | 0.4981 | 0.9415 | 0.9232 | 0.0052 | 0.0053 | 0.0119 | 0.0075 | 0.59 |
| S a | 0.9979 | 0.7750 | 0.9244 | 0.0051 | 0.0052 | 0.0116 | 0.0073 | 0.58 |
| S a | 0.9099 | 0.3978 | 0.0994 | 0.0051 | 0.0053 | 0.0118 | 0.0074 | 0.58 |
| S a | 0.4984 | 0.2767 | 0.9227 | 0.0052 | 0.0053 | 0.0118 | 0.0074 | 0.59 |
| S a | 0.6387 | 0.6264 | 0.6983 | 0.0187 | 0.0259 | 0.0520 | 0.0322 | 2.54 |
| S a | 0.8710 | 0.8465 | 0.3609 | 0.0188 | 0.0249 | 0.0375 | 0.0271 | 2.14 |
| S a | 0.5265 | 0.3220 | 0.6082 | 0.0168 | 0.0223 | 0.0346 | 0.0246 | 1.94 |
| S a | 0.8989 | 0.9236 | 0.7364 | 0.0180 | 0.0233 | 0.0369 | 0.0261 | 2.06 |
| S a | 0.4083 | 0.2328 | 0.0985 | 0.0052 | 0.0053 | 0.0119 | 0.0074 | 0.59 |
| S a | 0.9101 | 0.7334 | 0.0998 | 0.0052 | 0.0052 | 0.0117 | 0.0074 | 0.58 |
| S a | 0.9982 | 0.1085 | 0.9229 | 0.0052 | 0.0052 | 0.0116 | 0.0074 | 0.58 |
| S a | 0.4952 | 0.6091 | 0.9242 | 0.0052 | 0.0053 | 0.0119 | 0.0074 | 0.59 |
| S a | 0.4101 | 0.5652 | 0.1000 | 0.0052 | 0.0053 | 0.0118 | 0.0074 | 0.59 |
| S a | 0.9976 | 0.4441 | 0.9233 | 0.0051 | 0.0053 | 0.0118 | 0.0074 | 0.58 |
| Sb a | 0.4092 | 0.7667 | 0.4768 | 0.0162 | 0.0256 | 0.0320 | 0.0246 | 1.94 |
| Sb a | 0.9013 | 0.4607 | 0.6250 | 0.0135 | 0.0220 | 0.0333 | 0.0230 | 1.81 |
| Sb a | 0.5148 | 0.3801 | 0.3977 | 0.0134 | 0.0218 | 0.0339 | 0.0230 | 1.82 |
| Sb a | 0.0680 | 0.6488 | 0.2930 | 0.0166 | 0.0212 | 0.0313 | 0.0230 | 1.82 |
| Sb a | 0.3506 | 0.1918 | 0.7299 | 0.0167 | 0.0211 | 0.0311 | 0.0230 | 1.81 |
| Sb a | 0.8756 | 0.0736 | 0.5460 | 0.0162 | 0.0255 | 0.0322 | 0.0246 | 1.94 |
| W a | 0.1214 | 0.9209 | 0.0114 | 0.0032 | 0.0032 | 0.0110 | 0.0058 | 0.46 |
| W a | 0.6205 | 0.4209 | 0.0113 | 0.0032 | 0.0032 | 0.0114 | 0.0059 | 0.47 |
| W a | 0.1206 | 0.2548 | 0.0104 | 0.0032 | 0.0032 | 0.0110 | 0.0058 | 0.46 |
| W a | 0.6200 | 0.7540 | 0.0119 | 0.0032 | 0.0032 | 0.0113 | 0.0059 | 0.47 |
| W a | 0.1196 | 0.5870 | 0.0123 | 0.0032 | 0.0032 | 0.0111 | 0.0058 | 0.46 |
| W a | 0.6205 | 0.0879 | 0.0108 | 0.0032 | 0.0032 | 0.0113 | 0.0059 | 0.47 |

| T (K) | Mean U of F | Mean U of S | Mean U of Sb | Mean U of W |
| --- | --- | --- | --- | --- |
| 0 | 0.0065 | 0.0030 | 0.0021 | 0.0007 |
| 100 | 0.0164 | 0.0068 | 0.0081 | 0.0021 |
| 200 | 0.0303 | 0.0122 | 0.0158 | 0.0040 |
| 300 | 0.0446 | 0.0178 | 0.0235 | 0.0059 |
| 400 | 0.0591 | 0.0235 | 0.0313 | 0.0078 |
| 600 | 0.0882 | 0.0350 | 0.0469 | 0.0116 |
| 900 | 0.1320 | 0.0523 | 0.0703 | 0.0174 |

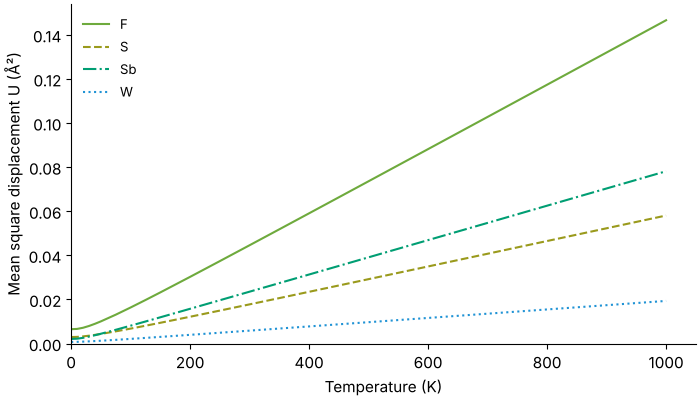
The harmonic mean square displacement along one direction in S1, averaged over directions and over each element's atoms. What remains at 0 K is zero-point motion.

#### The strongest X-ray line, worked through

For 0 0 1, d = 18.1321 Å, so 2θ = 4.87° and sin θ/λ = 0.0276 per Å. Each element's sum is over its atoms in the calculated cell of 42, and holds their phases and thermal factors.

| Element | f (electrons) | Sum, real part | Imaginary part |
| --- | --- | --- | --- |
| F | 8.94 | −5.802 | −0.416 |
| S | 15.84 | 6.074 | 0.433 |
| Sb | 50.66 | −3.842 | −0.275 |
| W | 73.59 | 5.981 | 0.427 |

Adding f times each sum gives |F| = 290.5 electrons. The line's strength is |F|² times the number of equivalent reflections, 2, times the Lorentz and polarisation factor (1 + cos²2θ)/(sin²θ·cos θ) = 1105.2. Neutrons have the same form without the factor 1 + cos²2θ.

#### Lines

From 2θ = 3.1° to 70°, 205 distinct reflections reach 1% of the strongest for X-rays or for neutrons. These are the 150 strongest. Reflections that overlap are listed apart.

| h k l | d (Å) | 2θ (°) | Equivalents | X-ray F (electrons) | X-ray strength (strongest = 100) | Neutron F (fm) | Neutron strength (strongest = 100) |
| --- | --- | --- | --- | --- | --- | --- | --- |
| 0 0 1 | 18.1321 | 4.87 | 2 | 290.5 | 100.0 | 7.9 | 8.1 |
| 0 0 2 | 9.0661 | 9.75 | 2 | 465.7 | 63.7 | 55.4 | 100.0 |
| 0 1 1 | 8.8407 | 10.00 | 2 | 87.3 | 2.1 | 1.0 | 0.0 |
| 0 1 −1 | 7.9170 | 11.17 | 2 | 63.4 | 0.9 | 8.9 | 2.0 |
| 0 0 3 | 6.0440 | 14.64 | 2 | 483.8 | 30.2 | 20.4 | 6.0 |
| 0 1 3 | 5.4259 | 16.32 | 2 | 110.8 | 1.3 | 20.9 | 5.1 |
| 0 0 4 | 4.5330 | 19.57 | 2 | 407.8 | 11.8 | 39.5 | 12.9 |
| −1 1 1 | 4.5158 | 19.64 | 2 | 70.4 | 0.3 | 15.8 | 2.0 |
| 1 1 2 | 4.5147 | 19.65 | 2 | 71.2 | 0.4 | 15.9 | 2.1 |
| 0 1 4 | 4.3162 | 20.56 | 2 | 126.9 | 1.0 | 25.0 | 4.7 |
| 1 1 −1 | 4.3125 | 20.58 | 2 | 162.7 | 1.7 | 27.0 | 5.5 |
| 1 −1 2 | 4.3109 | 20.59 | 2 | 163.4 | 1.7 | 27.2 | 5.5 |
| −1 1 2 | 4.0957 | 21.68 | 2 | 112.1 | 0.7 | 19.4 | 2.5 |
| 1 1 3 | 4.0941 | 21.69 | 2 | 112.0 | 0.7 | 19.4 | 2.5 |
| 1 1 −2 | 3.8489 | 23.09 | 2 | 244.6 | 3.0 | 39.7 | 9.4 |
| 1 −1 3 | 3.8471 | 23.10 | 2 | 244.3 | 3.0 | 39.7 | 9.4 |
| 0 0 5 | 3.6264 | 24.53 | 2 | 170.3 | 1.3 | 27.7 | 4.1 |
| 1 2 1 | 3.5863 | 24.81 | 2 | 190.1 | 1.6 | 21.2 | 2.3 |
| 1 −2 0 | 3.5861 | 24.81 | 2 | 189.7 | 1.6 | 21.0 | 2.3 |
| −1 2 1 | 3.5208 | 25.28 | 2 | 224.9 | 2.1 | 27.3 | 3.7 |
| 1 2 2 | 3.5205 | 25.28 | 2 | 224.4 | 2.1 | 27.4 | 3.8 |
| 0 2 4 | 3.5059 | 25.38 | 2 | 207.1 | 1.8 | 14.5 | 1.0 |
| 1 1 −3 | 3.3840 | 26.31 | 2 | 102.0 | 0.4 | 21.2 | 2.1 |
| 1 −1 4 | 3.3824 | 26.33 | 2 | 100.8 | 0.4 | 21.2 | 2.1 |
| 0 1 −5 | 3.2398 | 27.51 | 2 | 207.3 | 1.5 | 21.6 | 2.0 |
| −1 2 3 | 3.0898 | 28.87 | 2 | 108.6 | 0.4 | 32.7 | 4.2 |
| 1 2 4 | 3.0889 | 28.88 | 2 | 109.1 | 0.4 | 32.7 | 4.2 |
| 0 2 −4 | 3.0623 | 29.14 | 2 | 111.8 | 0.4 | 28.0 | 3.0 |
| 1 1 −4 | 2.9719 | 30.04 | 2 | 85.9 | 0.2 | 22.6 | 1.8 |
| 1 −1 5 | 2.9705 | 30.06 | 2 | 86.6 | 0.2 | 22.7 | 1.9 |
| −1 2 4 | 2.8182 | 31.72 | 2 | 110.8 | 0.3 | 35.7 | 4.2 |
| 1 2 5 | 2.8173 | 31.74 | 2 | 110.1 | 0.3 | 35.5 | 4.1 |
| −1 1 5 | 2.7968 | 31.97 | 2 | 151.1 | 0.6 | 26.1 | 2.2 |
| 1 1 6 | 2.7956 | 31.99 | 2 | 150.8 | 0.6 | 25.8 | 2.1 |
| 0 1 −6 | 2.7702 | 32.29 | 2 | 193.5 | 0.9 | 21.8 | 1.5 |
| 2 0 1 | 2.7423 | 32.63 | 2 | 399.0 | 3.9 | 9.2 | 0.3 |
| 1 3 1 | 2.7356 | 32.71 | 2 | 351.9 | 3.0 | 26.3 | 2.1 |
| 1 −3 0 | 2.7355 | 32.71 | 2 | 350.8 | 3.0 | 26.2 | 2.1 |
| 2 0 0 | 2.7117 | 33.01 | 2 | 306.6 | 2.2 | 37.5 | 4.3 |
| 2 0 2 | 2.7113 | 33.01 | 2 | 306.1 | 2.2 | 37.3 | 4.2 |
| 0 2 −5 | 2.7000 | 33.15 | 2 | 170.4 | 0.7 | 36.4 | 4.0 |
| 1 3 0 | 2.6885 | 33.30 | 2 | 395.7 | 3.6 | 43.2 | 5.6 |
| 1 −3 1 | 2.6881 | 33.30 | 2 | 396.0 | 3.6 | 43.2 | 5.6 |
| −1 3 2 | 2.6501 | 33.80 | 2 | 482.8 | 5.2 | 46.0 | 6.1 |
| 1 3 3 | 2.6499 | 33.80 | 2 | 483.6 | 5.2 | 45.8 | 6.1 |
| 2 0 −1 | 2.6253 | 34.13 | 2 | 396.1 | 3.4 | 31.8 | 2.9 |
| 2 0 3 | 2.6245 | 34.14 | 2 | 395.9 | 3.4 | 31.7 | 2.9 |
| 1 1 −5 | 2.6242 | 34.14 | 2 | 110.7 | 0.3 | 31.6 | 2.9 |
| 1 −1 6 | 2.6231 | 34.15 | 2 | 110.7 | 0.3 | 31.7 | 2.9 |
| 2 −1 0 | 2.6193 | 34.21 | 2 | 128.5 | 0.4 | 26.4 | 2.0 |
| 2 1 2 | 2.6191 | 34.21 | 2 | 129.1 | 0.4 | 26.6 | 2.0 |
| 0 0 7 | 2.5903 | 34.60 | 2 | 342.8 | 2.5 | 12.8 | 0.5 |
| 1 3 −1 | 2.5892 | 34.62 | 2 | 335.8 | 2.4 | 30.7 | 2.6 |
| 1 −3 2 | 2.5887 | 34.62 | 2 | 335.4 | 2.4 | 30.5 | 2.6 |
| 0 3 5 | 2.5455 | 35.23 | 2 | 75.0 | 0.1 | 24.8 | 1.6 |
| −1 3 3 | 2.5328 | 35.41 | 2 | 382.0 | 3.0 | 33.7 | 3.0 |
| 1 3 4 | 2.5324 | 35.42 | 2 | 383.3 | 3.0 | 34.2 | 3.1 |
| 2 0 −2 | 2.4978 | 35.92 | 2 | 378.0 | 2.8 | 46.6 | 5.6 |
| 2 0 4 | 2.4968 | 35.94 | 2 | 378.6 | 2.8 | 46.7 | 5.6 |
| −1 1 6 | 2.4788 | 36.21 | 2 | 192.2 | 0.7 | 28.1 | 2.0 |
| 1 1 7 | 2.4778 | 36.22 | 2 | 191.1 | 0.7 | 27.5 | 1.9 |
| 1 3 −2 | 2.4540 | 36.59 | 2 | 410.6 | 3.2 | 29.7 | 2.2 |
| 1 −3 3 | 2.4534 | 36.60 | 2 | 411.8 | 3.2 | 30.1 | 2.3 |
| −1 3 4 | 2.3873 | 37.65 | 2 | 346.6 | 2.1 | 36.8 | 3.2 |
| 1 3 5 | 2.3868 | 37.66 | 2 | 344.5 | 2.1 | 36.4 | 3.2 |
| 0 4 2 | 2.3515 | 38.24 | 2 | 182.0 | 0.6 | 29.6 | 2.0 |
| 2 0 −3 | 2.3469 | 38.32 | 2 | 413.5 | 2.9 | 37.2 | 3.2 |
| 2 0 5 | 2.3458 | 38.34 | 2 | 413.5 | 2.9 | 37.5 | 3.2 |
| 1 1 −6 | 2.3358 | 38.51 | 2 | 58.5 | 0.1 | 28.2 | 1.8 |
| 1 −1 7 | 2.3349 | 38.53 | 2 | 58.7 | 0.1 | 28.3 | 1.8 |
| 1 3 −3 | 2.3000 | 39.13 | 2 | 307.5 | 1.5 | 49.8 | 5.5 |
| 1 −3 4 | 2.2994 | 39.15 | 2 | 310.2 | 1.6 | 50.4 | 5.6 |
| 0 0 8 | 2.2665 | 39.74 | 2 | 395.1 | 2.5 | 35.6 | 2.7 |
| −1 3 5 | 2.2298 | 40.42 | 2 | 427.1 | 2.8 | 54.8 | 6.3 |
| 1 3 6 | 2.2293 | 40.43 | 2 | 427.7 | 2.8 | 55.1 | 6.4 |
| 0 3 −5 | 2.2264 | 40.48 | 2 | 87.2 | 0.1 | 29.4 | 1.8 |
| 2 0 −4 | 2.1879 | 41.23 | 2 | 405.6 | 2.4 | 58.9 | 7.0 |
| 2 0 6 | 2.1868 | 41.25 | 2 | 406.8 | 2.4 | 59.1 | 7.1 |
| 1 4 2 | 2.1722 | 41.54 | 2 | 51.1 | 0.0 | 29.7 | 1.8 |
| −1 4 1 | 2.1722 | 41.54 | 2 | 51.1 | 0.0 | 29.9 | 1.8 |
| 1 4 1 | 2.1711 | 41.56 | 2 | 76.0 | 0.1 | 36.3 | 2.6 |
| 1 −4 0 | 2.1709 | 41.57 | 2 | 75.7 | 0.1 | 36.4 | 2.6 |
| −2 2 3 | 2.1604 | 41.78 | 2 | 202.9 | 0.6 | 38.4 | 2.9 |
| 2 2 5 | 2.1597 | 41.79 | 2 | 203.0 | 0.6 | 38.4 | 2.9 |
| 1 3 −4 | 2.1413 | 42.17 | 2 | 598.1 | 4.9 | 72.7 | 10.3 |
| 1 −3 5 | 2.1407 | 42.18 | 2 | 596.0 | 4.9 | 72.4 | 10.2 |
| 1 4 0 | 2.1395 | 42.21 | 2 | 80.4 | 0.1 | 36.7 | 2.6 |
| 1 −4 1 | 2.1393 | 42.21 | 2 | 79.9 | 0.1 | 36.6 | 2.6 |
| −1 2 7 | 2.1040 | 42.95 | 2 | 157.2 | 0.3 | 31.4 | 1.9 |
| 1 2 8 | 2.1033 | 42.97 | 2 | 158.0 | 0.3 | 31.6 | 1.9 |
| 2 −1 6 | 2.0926 | 43.20 | 2 | 157.5 | 0.3 | 27.9 | 1.5 |
| −1 3 6 | 2.0722 | 43.64 | 2 | 485.4 | 3.0 | 55.7 | 5.7 |
| 1 3 7 | 2.0717 | 43.66 | 2 | 486.0 | 3.0 | 55.7 | 5.7 |
| −2 2 4 | 2.0479 | 44.19 | 2 | 141.5 | 0.2 | 29.1 | 1.5 |
| 2 2 6 | 2.0471 | 44.21 | 2 | 140.3 | 0.2 | 28.8 | 1.5 |
| 2 0 −5 | 2.0314 | 44.57 | 2 | 415.6 | 2.1 | 42.0 | 3.1 |
| 2 0 7 | 2.0303 | 44.59 | 2 | 414.8 | 2.1 | 41.8 | 3.1 |
| 2 3 0 | 2.0298 | 44.60 | 2 | 187.6 | 0.4 | 34.8 | 2.1 |
| 2 −3 2 | 2.0294 | 44.61 | 2 | 188.3 | 0.4 | 34.8 | 2.1 |
| 0 1 9 | 2.0266 | 44.68 | 2 | 152.5 | 0.3 | 29.2 | 1.5 |
| 1 3 −5 | 1.9871 | 45.62 | 2 | 328.7 | 1.2 | 48.9 | 4.0 |
| 1 −3 6 | 1.9866 | 45.63 | 2 | 330.6 | 1.3 | 49.0 | 4.1 |
| −1 3 7 | 1.9220 | 47.25 | 2 | 315.5 | 1.1 | 41.3 | 2.7 |
| 1 3 8 | 1.9215 | 47.27 | 2 | 315.2 | 1.1 | 41.1 | 2.7 |
| 2 0 −6 | 1.8836 | 48.28 | 2 | 399.3 | 1.6 | 53.2 | 4.4 |
| 2 0 8 | 1.8826 | 48.31 | 2 | 399.6 | 1.6 | 53.2 | 4.4 |
| 1 3 −6 | 1.8428 | 49.42 | 2 | 339.4 | 1.1 | 35.9 | 1.9 |
| 1 −3 7 | 1.8423 | 49.43 | 2 | 340.4 | 1.1 | 36.5 | 2.0 |
| 0 1 10 | 1.8267 | 49.88 | 2 | 193.8 | 0.4 | 44.2 | 2.8 |
| 0 0 10 | 1.8132 | 50.28 | 2 | 414.3 | 1.6 | 51.4 | 3.8 |
| −1 3 8 | 1.7828 | 51.20 | 2 | 401.8 | 1.4 | 43.6 | 2.7 |
| 1 3 9 | 1.7823 | 51.21 | 2 | 401.5 | 1.4 | 43.6 | 2.6 |
| 1 5 0 | 1.7643 | 51.77 | 2 | 205.5 | 0.4 | 36.2 | 1.8 |
| 1 −5 1 | 1.7642 | 51.78 | 2 | 206.0 | 0.4 | 36.3 | 1.8 |
| 2 0 −7 | 1.7475 | 52.31 | 2 | 351.1 | 1.0 | 42.3 | 2.4 |
| 2 0 9 | 1.7466 | 52.34 | 2 | 350.5 | 1.0 | 42.3 | 2.4 |
| 3 0 −2 | 1.7243 | 53.07 | 2 | 156.1 | 0.2 | 36.7 | 1.8 |
| 3 0 5 | 1.7237 | 53.09 | 2 | 156.2 | 0.2 | 36.7 | 1.8 |
| 1 3 −7 | 1.7105 | 53.53 | 2 | 373.6 | 1.1 | 37.2 | 1.8 |
| 1 −3 8 | 1.7100 | 53.55 | 2 | 372.3 | 1.1 | 36.5 | 1.7 |
| 0 3 10 | 1.6696 | 54.95 | 2 | 116.7 | 0.1 | 40.4 | 2.0 |
| 0 0 11 | 1.6484 | 55.72 | 2 | 505.7 | 1.9 | 74.4 | 6.7 |
| 2 0 −8 | 1.6240 | 56.63 | 2 | 341.3 | 0.8 | 55.1 | 3.6 |
| 2 0 10 | 1.6232 | 56.66 | 2 | 342.5 | 0.8 | 55.4 | 3.6 |
| −2 3 7 | 1.5981 | 57.63 | 2 | 120.7 | 0.1 | 35.7 | 1.5 |
| 1 3 −8 | 1.5908 | 57.92 | 2 | 333.4 | 0.7 | 35.9 | 1.5 |
| 1 −3 9 | 1.5903 | 57.94 | 2 | 334.0 | 0.7 | 36.5 | 1.5 |
| 3 3 2 | 1.5820 | 58.28 | 2 | 433.3 | 1.2 | 62.1 | 4.4 |
| 3 −3 1 | 1.5819 | 58.28 | 2 | 432.2 | 1.2 | 61.8 | 4.3 |
| 3 −3 0 | 1.5793 | 58.38 | 2 | 433.7 | 1.2 | 65.9 | 4.9 |
| 3 3 3 | 1.5793 | 58.39 | 2 | 431.4 | 1.2 | 65.4 | 4.8 |
| 0 6 2 | 1.5788 | 58.41 | 2 | 452.2 | 1.3 | 72.1 | 5.9 |
| 0 6 1 | 1.5781 | 58.43 | 2 | 389.1 | 1.0 | 53.6 | 3.2 |
| 3 3 1 | 1.5728 | 58.65 | 2 | 416.0 | 1.1 | 63.6 | 4.5 |
| 3 −3 2 | 1.5726 | 58.66 | 2 | 416.0 | 1.1 | 63.6 | 4.5 |
| 0 6 0 | 1.5656 | 58.95 | 2 | 385.7 | 1.0 | 51.1 | 2.9 |
| −3 3 1 | 1.5650 | 58.97 | 2 | 357.3 | 0.8 | 41.0 | 1.9 |
| 3 3 4 | 1.5648 | 58.98 | 2 | 359.7 | 0.8 | 41.6 | 1.9 |
| 0 3 11 | 1.5469 | 59.73 | 2 | 112.7 | 0.1 | 39.0 | 1.7 |
| 0 6 4 | 1.5454 | 59.80 | 2 | 363.8 | 0.8 | 59.7 | 3.9 |
| −1 3 10 | 1.5417 | 59.95 | 2 | 404.2 | 1.0 | 48.0 | 2.5 |
| 1 3 11 | 1.5414 | 59.97 | 2 | 405.4 | 1.0 | 48.2 | 2.5 |
| 3 3 −1 | 1.5216 | 60.83 | 2 | 357.8 | 0.8 | 44.6 | 2.1 |
| 3 −3 4 | 1.5212 | 60.85 | 2 | 357.4 | 0.8 | 44.3 | 2.1 |
| 0 0 12 | 1.5110 | 61.30 | 2 | 286.3 | 0.5 | 47.2 | 2.3 |
| 0 6 −2 | 1.5091 | 61.39 | 2 | 405.2 | 1.0 | 38.9 | 1.6 |
| 0 6 6 | 1.4735 | 63.04 | 2 | 374.4 | 0.8 | 39.6 | 1.6 |
| 0 0 13 | 1.3948 | 67.05 | 2 | 369.2 | 0.7 | 43.0 | 1.7 |
| 4 0 0 | 1.3558 | 69.24 | 2 | 370.8 | 0.6 | 51.4 | 2.3 |
| 4 0 4 | 1.3556 | 69.25 | 2 | 371.5 | 0.6 | 51.7 | 2.4 |

### Limits

As a test, six supercells were drawn from the harmonic phonons' own distribution of displacements, with zero-point motion. This is the rms force that the harmonic constants miss in them, as a share of the whole, at the first of 100, 300 and 600 K where it passes 40%. A large share need not shift an element's mean frequency much.

| T (K) | All atoms of S1 | F | S | Sb | W |
| --- | --- | --- | --- | --- | --- |
| 600 | 32% | 54% | 31% | 44% | 16% |

Texture, absorption, anomalous scattering and diffuse scattering are left out. With the force constants interpolated between the supercell's own wave vectors, S1 has imaginary modes down to 0.12i THz, which are left out of any sum that meets them. At q = (0, −1/8, 0) in the conventional cell's reciprocal axes, interpolation gives 0.12i THz, and a supercell that holds that wave vector gives 0.16 THz. So that mode is an artefact of the interpolation. For F in S1 54% of the rms force isn't harmonic at 600 K, so that element's motion is rough from there. No separate long-range electric term is added to the phonons, so the splitting of longitudinal from transverse optical modes is missing at Γ and rough near it.

## Local structure and the atoms' vibrations of polymorph S1

The phonons here are calculated in the learned interatomic potential that was used for the structure search.

Total scattering and X-ray absorption fine structure see distances between atoms, blurred by vibration. Neighbours tend to move together, so the blur is less than their separate motions would give. For two atoms joined by the unit vector d, the mean square relative displacement is σ² = d·U₁·d + d·U₂·d − 2⟨(d·u₁)(d·u₂)⟩, where U is an atom's own mean square displacement and the last term is summed over all the phonons with their phases.

### Polymorph S1

The phonons are the learned potential's, from a supercell of 252 atoms and a mesh of 14×8×4 wave vectors. Distances are those of its static structure, with no thermal expansion.

#### Near contacts

Each row is a set of contacts that symmetry makes equal, in the first shell of its two elements. Two elements are listed if their shortest distance is within 1.25 times the larger of their nearest-neighbour distances. A shell ends at the widest gap in their distances that begins within 1.35 times the shortest. σ² is in Å². The last column is the share of the two atoms' separate motion at 300 K that their moving together removes.

| Pair | Length (Å) | In the primitive cell | σ² at 20 K | σ² at 100 K | σ² at 200 K | σ² at 300 K | σ² at 450 K | σ² at 600 K | Correlation |
| --- | --- | --- | --- | --- | --- | --- | --- | --- | --- |
| Sb–F | 1.920 | 2 | 0.0018 | 0.0018 | 0.0019 | 0.0021 | 0.0026 | 0.0032 | 96% |
| Sb–F | 1.936 | 2 | 0.0019 | 0.0019 | 0.0020 | 0.0023 | 0.0028 | 0.0035 | 95% |
| Sb–F | 1.943 | 2 | 0.0020 | 0.0020 | 0.0022 | 0.0025 | 0.0031 | 0.0039 | 95% |
| S–S | 2.051 | 2 | 0.0023 | 0.0023 | 0.0026 | 0.0030 | 0.0039 | 0.0048 | 93% |
| S–S | 2.077 | 2 | 0.0023 | 0.0023 | 0.0025 | 0.0029 | 0.0037 | 0.0046 | 94% |
| S–S | 2.102 | 2 | 0.0024 | 0.0024 | 0.0026 | 0.0031 | 0.0040 | 0.0050 | 93% |
| Sb–S | 2.439 | 2 | 0.0020 | 0.0021 | 0.0026 | 0.0032 | 0.0044 | 0.0057 | 92% |
| Sb–S | 2.442 | 2 | 0.0021 | 0.0022 | 0.0027 | 0.0035 | 0.0048 | 0.0062 | 94% |
| Sb–S | 2.469 | 2 | 0.0021 | 0.0023 | 0.0028 | 0.0036 | 0.0050 | 0.0065 | 94% |
| Sb–S | 2.479 | 2 | 0.0021 | 0.0022 | 0.0027 | 0.0035 | 0.0049 | 0.0063 | 92% |
| Sb–S | 2.493 | 2 | 0.0022 | 0.0024 | 0.0030 | 0.0039 | 0.0055 | 0.0071 | 89% |
| Sb–S | 2.505 | 2 | 0.0022 | 0.0024 | 0.0030 | 0.0039 | 0.0055 | 0.0071 | 91% |
| W–S | 2.390 | 2 | 0.0016 | 0.0017 | 0.0019 | 0.0024 | 0.0032 | 0.0041 | 83% |
| W–S | 2.394 | 2 | 0.0017 | 0.0017 | 0.0020 | 0.0024 | 0.0033 | 0.0042 | 83% |
| W–S | 2.396 | 2 | 0.0017 | 0.0017 | 0.0020 | 0.0024 | 0.0033 | 0.0042 | 83% |
| W–S | 2.396 | 2 | 0.0017 | 0.0017 | 0.0020 | 0.0024 | 0.0033 | 0.0042 | 83% |
| W–S | 2.396 | 2 | 0.0017 | 0.0017 | 0.0020 | 0.0025 | 0.0033 | 0.0042 | 83% |
| W–S | 2.399 | 2 | 0.0017 | 0.0017 | 0.0020 | 0.0025 | 0.0033 | 0.0042 | 83% |
| W–S | 2.399 | 2 | 0.0017 | 0.0017 | 0.0020 | 0.0025 | 0.0034 | 0.0043 | 83% |
| W–S | 2.399 | 2 | 0.0017 | 0.0017 | 0.0020 | 0.0025 | 0.0033 | 0.0043 | 83% |
| W–S | 2.400 | 2 | 0.0017 | 0.0017 | 0.0020 | 0.0025 | 0.0034 | 0.0043 | 83% |
| W–S | 2.400 | 2 | 0.0017 | 0.0017 | 0.0020 | 0.0025 | 0.0033 | 0.0043 | 83% |
| W–S | 2.400 | 2 | 0.0017 | 0.0017 | 0.0020 | 0.0025 | 0.0033 | 0.0043 | 83% |
| W–S | 2.401 | 2 | 0.0017 | 0.0017 | 0.0020 | 0.0025 | 0.0034 | 0.0043 | 83% |
| W–S | 2.401 | 2 | 0.0017 | 0.0017 | 0.0020 | 0.0025 | 0.0034 | 0.0043 | 83% |
| W–S | 2.402 | 2 | 0.0017 | 0.0017 | 0.0020 | 0.0025 | 0.0034 | 0.0043 | 83% |
| W–S | 2.402 | 2 | 0.0017 | 0.0017 | 0.0020 | 0.0025 | 0.0034 | 0.0043 | 83% |
| W–S | 2.402 | 2 | 0.0017 | 0.0017 | 0.0020 | 0.0025 | 0.0034 | 0.0043 | 83% |
| W–S | 2.402 | 2 | 0.0017 | 0.0017 | 0.0020 | 0.0025 | 0.0034 | 0.0043 | 83% |
| W–S | 2.403 | 2 | 0.0017 | 0.0017 | 0.0020 | 0.0025 | 0.0034 | 0.0043 | 83% |

Where a shell is narrow, a measurement sees its thermal σ² and the static variance of its lengths added together. By kind, and split at any gap of over 0.2 Å, these are:

| Pair | Contacts in the primitive cell | Mean length (Å) | Static variance (Å²) | Thermal σ² at 20 K (Å²) | At 300 K | Range of lengths (Å) | Range of σ² at 300 K |
| --- | --- | --- | --- | --- | --- | --- | --- |
| Sb–F | 6 | 1.933 | 0.0001 | 0.0019 | 0.0023 | 1.920 to 1.943 | 0.0021 to 0.0025 |
| S–S | 6 | 2.077 | 0.0004 | 0.0023 | 0.0030 | 2.051 to 2.102 | 0.0029 to 0.0031 |
| Sb–S | 12 | 2.471 | 0.0006 | 0.0021 | 0.0036 | 2.439 to 2.505 | 0.0032 to 0.0039 |
| W–S | 36 | 2.399 | 0.0000 | 0.0017 | 0.0025 | 2.390 to 2.403 | 0.0024 to 0.0025 |

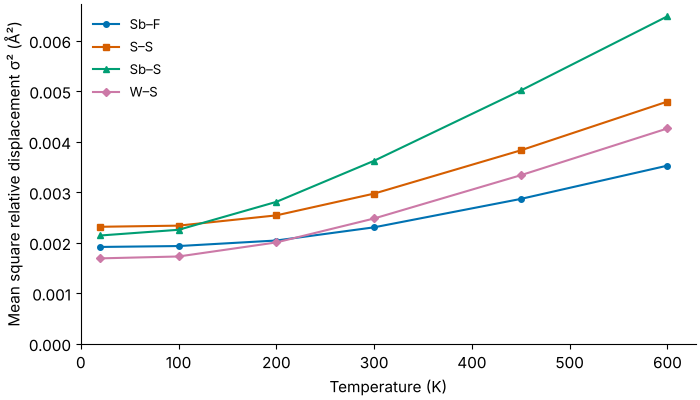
The mean σ² of each kind of near contact in S1. A stiff bond has a small value that rises slowly.

#### Pair distribution

Every pair within 13.5 Å adds a Gaussian of variance σ² at its distance. With ρᵢⱼ(r) the pairs of two elements per Å and per atom, each counted from both of its atoms, ρ the atoms per Å³ and w an element's weight, G(r) = Σ wᵢ·wⱼ·ρᵢⱼ(r)/(⟨w⟩²·r) − 4πr·ρ. Here ρ = 1/21.620. For X-rays w is taken as the atomic number, and for neutrons it is the natural element's scattering length in pymatgen's table. At 300 K, in 1/Å²:

| r (Å) | X-rays | neutrons |
| --- | --- | --- |
| 1.20 | −0.70 | −0.70 |
| 1.30 | −0.76 | −0.76 |
| 1.40 | −0.81 | −0.81 |
| 1.50 | −0.87 | −0.87 |
| 1.60 | −0.93 | −0.93 |
| 1.70 | −0.99 | −0.99 |
| 1.80 | −1.03 | −0.98 |
| 1.90 | −0.53 | 0.92 |
| 2.00 | −0.77 | −0.02 |
| 2.10 | −0.94 | −0.76 |
| 2.20 | −1.24 | −1.21 |
| 2.30 | −0.03 | −0.45 |
| 2.40 | 7.96 | 4.86 |
| 2.50 | 0.96 | 1.05 |
| 2.60 | −1.21 | −0.27 |
| 2.70 | −1.46 | −0.32 |
| 2.80 | −1.50 | −0.62 |
| 2.90 | −1.49 | −0.84 |
| 3.00 | −0.54 | −0.35 |
| 3.10 | 10.55 | 3.13 |
| 3.20 | 5.93 | 1.88 |
| 3.30 | −1.13 | −0.47 |
| 3.40 | −1.29 | −0.54 |
| 3.50 | −1.22 | −0.49 |
| 3.60 | −1.25 | −0.55 |
| 3.70 | −1.37 | −0.72 |
| 3.80 | −0.99 | −0.63 |
| 3.90 | 1.64 | 0.86 |
| 4.00 | 1.65 | 0.84 |
| 4.10 | −0.80 | −0.63 |
| 4.20 | −1.35 | −0.89 |
| 4.30 | −1.35 | −0.69 |
| 4.40 | −0.93 | 0.15 |
| 4.50 | −1.08 | −0.01 |
| 4.60 | −1.51 | −0.73 |
| 4.70 | −1.49 | −0.76 |
| 4.80 | −1.34 | −0.63 |
| 4.90 | −0.41 | 0.01 |
| 5.00 | 3.61 | 2.49 |
| 5.10 | 2.80 | 1.99 |
| 5.20 | −0.59 | −0.08 |
| 5.30 | −0.01 | 0.13 |
| 5.40 | 5.71 | 1.81 |
| 5.50 | 2.85 | 0.90 |
| 5.60 | −1.20 | −0.63 |
| 5.70 | −1.65 | −1.09 |
| 5.80 | −1.75 | −1.32 |
| 5.90 | −1.78 | −1.41 |
| 6.00 | −1.82 | −1.40 |
| 6.10 | −1.62 | −1.15 |
| 6.20 | 1.90 | 0.39 |
| 6.30 | 4.32 | 1.36 |
| 6.40 | −0.58 | −0.29 |
| 6.50 | −1.20 | −0.59 |
| 6.60 | 0.20 | 0.31 |
| 6.70 | 2.72 | 1.91 |
| 6.80 | 0.91 | 0.82 |
| 6.90 | −0.99 | −0.29 |
| 7.00 | −1.10 | −0.28 |
| 7.10 | −1.30 | −0.69 |
| 7.20 | −1.57 | −1.13 |
| 7.30 | −1.19 | −0.93 |
| 7.40 | −0.22 | −0.31 |
| 7.50 | −1.02 | −0.73 |
| 7.60 | −1.65 | −1.07 |
| 7.70 | −1.56 | −1.00 |
| 7.80 | −1.45 | −0.94 |
| 7.90 | −0.94 | −0.65 |
| 8.00 | 1.08 | 0.57 |

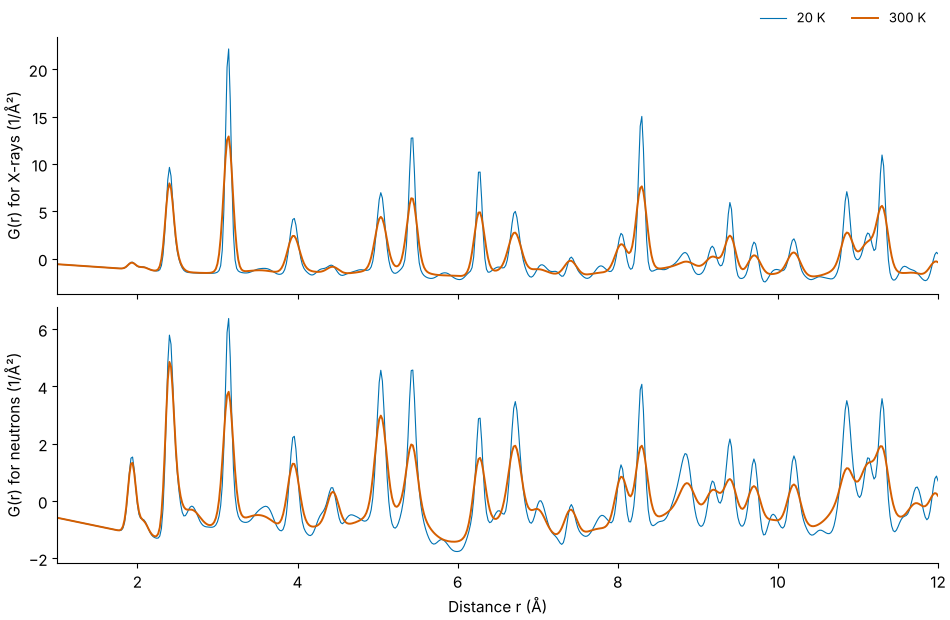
The reduced pair distribution function of S1 at 20 and 300 K, weighted for X-rays and for neutrons. The peaks' widths come from harmonic vibration alone, with no instrument's blur.

#### Kinetic energies and isotopes

An atom's kinetic energy K is half of its share of every mode's energy, and its mean force constant is its mass times its mean square angular frequency. K exceeds the classical 3kT/2 by an amount that, when hot, goes as the force constant over the mass, so among one element's sites the stiffest draws the heavy isotopes most. Modes too soft to count elsewhere are given their classical energy here. For a nominal isotope one unit heavier than the element's mean mass m, whether or not it has one, ln β = (K/kT − 3/2)/(m + 1), to first order in the mass. For the first site below at 300 K that is (45.811/25.852 − 1.5)/(19.00 + 1) = 13.60×10⁻³. Between two phases at equilibrium the difference of their 1000 ln β is the vibrational part of the fractionation, per thousand. In the heaviest elements the nucleus's size matters more.

| Element | Atoms | Nearest neighbour (Å) | K at 20 K (meV) | K at 300 K | K at 600 K | Force constant (N/m) | 1000 ln β at 300 K | At 600 K |
| --- | --- | --- | --- | --- | --- | --- | --- | --- |
| F | 2 | 1.943 | 24.784 | 45.811 | 81.281 | 115 | 13.60 | 3.60 |
| F | 2 | 1.936 | 25.040 | 46.152 | 81.487 | 121 | 14.26 | 3.80 |
| F | 2 | 1.920 | 25.412 | 46.477 | 81.674 | 127 | 14.89 | 3.98 |
| S | 2 | 2.077 | 21.152 | 43.962 | 80.257 | 139 | 6.07 | 1.58 |
| S | 2 | 2.439 | 21.551 | 43.452 | 79.957 | 123 | 5.47 | 1.40 |
| S | 2 | 2.051 | 22.125 | 44.677 | 80.656 | 160 | 6.90 | 1.81 |
| S | 2 | 2.051 | 21.989 | 44.523 | 80.570 | 156 | 6.72 | 1.76 |
| S | 2 | 2.442 | 20.578 | 43.246 | 79.852 | 118 | 5.23 | 1.34 |
| S | 2 | 2.102 | 21.205 | 43.773 | 80.151 | 134 | 5.84 | 1.52 |
| S | 2 | 2.390 | 32.389 | 47.804 | 82.246 | 242 | 10.56 | 2.74 |
| S | 2 | 2.401 | 31.760 | 47.473 | 82.067 | 232 | 10.17 | 2.64 |
| S | 2 | 2.396 | 31.998 | 47.595 | 82.133 | 236 | 10.32 | 2.68 |
| S | 2 | 2.400 | 31.813 | 47.498 | 82.081 | 233 | 10.20 | 2.65 |
| S | 2 | 2.396 | 32.156 | 47.681 | 82.179 | 238 | 10.42 | 2.70 |
| S | 2 | 2.399 | 31.920 | 47.553 | 82.110 | 235 | 10.27 | 2.66 |
| Sb | 2 | 1.920 | 14.277 | 42.184 | 79.366 | 357 | 1.07 | 0.29 |
| Sb | 2 | 2.469 | 11.145 | 40.446 | 78.409 | 166 | 0.53 | 0.13 |
| Sb | 2 | 2.439 | 11.190 | 40.467 | 78.420 | 168 | 0.53 | 0.14 |
| W | 1 | 2.390 | 17.046 | 41.965 | 79.195 | 483 | 0.67 | 0.17 |
| W | 1 | 2.396 | 16.894 | 41.920 | 79.172 | 475 | 0.66 | 0.17 |
| W | 2 | 2.394 | 17.030 | 41.961 | 79.193 | 482 | 0.67 | 0.17 |
| W | 2 | 2.399 | 16.873 | 41.909 | 79.165 | 474 | 0.66 | 0.17 |

### Limits

As a test, six supercells were drawn from the harmonic phonons' own distribution of displacements, with zero-point motion. This is the rms force that the harmonic constants miss in them, as a share of the whole, at the first of 100, 300 and 600 K where it passes 40%. A large share need not shift an element's mean frequency much.

| T (K) | All atoms of S1 | F | S | Sb | W |
| --- | --- | --- | --- | --- | --- |
| 600 | 32% | 54% | 31% | 44% | 16% |

The motion is harmonic, so the peaks are symmetric. These values have no error bar of their own. With the force constants interpolated between the supercell's own wave vectors, S1 has imaginary modes down to 0.12i THz, which are left out of any sum that meets them. At q = (0, −1/8, 0) in the conventional cell's reciprocal axes, interpolation gives 0.12i THz, and a supercell that holds that wave vector gives 0.16 THz. So that mode is an artefact of the interpolation. For F in S1 54% of the rms force isn't harmonic at 600 K, so that element's motion is rough from there. No separate long-range electric term is added to the phonons, so the splitting of longitudinal from transverse optical modes is missing at Γ and rough near it.

## Optical properties of SbWS4F in polymorph S1

It is one ordered structure, in space group P1.

#### Set-up

The cell has 42 atoms, and these vectors in Å, which fix the axes x, y and z and all fractional coordinates: a₁ = (5.4683, 0.0004, 0.0005); a₂ = (-0.0004, 9.4581, 0.0305); a₃ = (-2.7261, -2.3737, 17.8240). The ground state is that of r²SCAN+rVV10 in VASP, at 600 eV on a 3×2×1 mesh, with 360 valence electrons.

```
       N       E                     dE             d eps       ncg     rms          rms(c)
DAV:   1    -0.713040796880E+03   -0.71304E+03   -0.11502E+01  3105   0.168E+01    0.782E+01
DAV:   2    -0.712985258627E+03    0.55538E-01   -0.87200E-01  3555   0.788E+00    0.479E+01
DAV:   3    -0.713012000043E+03   -0.26741E-01   -0.38700E-01  3540   0.538E+00    0.122E+00
DAV:   4    -0.712996576343E+03    0.15424E-01   -0.92281E-02  3510   0.254E+00    0.729E-01
DAV:   5    -0.712995318314E+03    0.12580E-02   -0.40082E-02  3465   0.137E+00    0.412E-01
DAV:   6    -0.712995274985E+03    0.43328E-04   -0.61952E-03  3360   0.406E-01    0.262E-01
DAV:   7    -0.712995245205E+03    0.29780E-04   -0.16330E-03  3390   0.361E-01    0.116E-01
DAV:   8    -0.712995219286E+03    0.25919E-04   -0.35194E-04  3135   0.127E-01    0.471E-02
DAV:   9    -0.712995214959E+03    0.43278E-05   -0.42604E-05  1725   0.616E-02
   1 F= -.71299521E+03 E0= -.71299521E+03  d E =-.583444E-12
```

Its density was then held while many empty bands were found on other meshes. ε₂ is the sum of the squared dipoles of all the vertical transitions at each energy, broadened by Gaussians of 0.1 eV, since tetrahedra need too much memory in so large a cell. This treats electrons and holes as independent, so it has no excitons, no local fields and no transitions that need a phonon. These are the optical run's main settings.

```
ENCUT = 600
NBANDS = 440
ISMEAR = 0
SIGMA = 0.1
METAGGA = R2SCAN
LUSE_VDW = True
BPARAM = 11.95
CPARAM = 0.0093
ICHARG = 11
LOPTICS = True
OMEGAMAX = 120
NEDOS = 12001
CSHIFT = 1e-06
```

#### Convergence

On the 4×2×1 mesh VASP's real part begins with the static tensor:

```
  frequency dependent      REAL DIELECTRIC FUNCTION (independent particle, no local field effects) density-density
     E(ev)        X           Y           Z
    0.000000    8.539514    8.914468    6.204906
```

On the 5×3×2 mesh VASP's real part begins with the static tensor:

```
  frequency dependent      REAL DIELECTRIC FUNCTION (independent particle, no local field effects) density-density
     E(ev)        X           Y           Z
    0.000000    8.415274    8.770515    6.241595
```

| Mesh | Distinct points | Bands | Complete to (eV) | Least direct gap (eV) | ε₁(0) along x | Along y | Along z | Mean |
| --- | --- | --- | --- | --- | --- | --- | --- | --- |
| 4×2×1 | 6 | 450 | 22.3 | 1.945 | 8.537 | 8.912 | 6.204 | 7.885 |
| 5×3×2 | 16 | 480 | 23.69 | 1.908 | 8.413 | 8.768 | 6.241 | 7.807 |

A run is complete up to its top band's lowest level, measured from the valence top. VASP rounds the number of bands up to suit its processors, so two meshes can have unlike numbers. The finer mesh is the one used from here on. As a check, the static limit was also summed directly from the dipoles at the mesh's points, as ε = 1 + (8π e²/V) Σ w r²/ΔE, where r² is the squared dipole as a mean over x, y and z, with e² = 14.400 eV Å, V = 922.27 Å³ and w each point's weight with its spins. That gives 7.807, against 7.809 from VASP. Up to 20 eV, where both runs are complete, this sum is 7.819 on the coarser mesh and 7.734 on the finer. The table shows how this sum and the oscillator strengths build up with the transitions' energy.

| Up to (eV) | ε₁(0) so far | Electrons' worth of strength |
| --- | --- | --- |
| 2 | 1.026 | 0.07 |
| 3 | 1.917 | 4.16 |
| 4 | 3.289 | 15.14 |
| 5 | 4.291 | 28.76 |
| 6 | 5.220 | 47.39 |
| 7 | 5.925 | 67.12 |
| 8 | 6.360 | 83.36 |
| 9 | 6.682 | 98.92 |
| 10 | 6.974 | 116.51 |
| 12 | 7.348 | 146.17 |
| 14 | 7.547 | 168.32 |
| 16 | 7.650 | 183.52 |
| 18 | 7.704 | 193.94 |
| 20 | 7.734 | 201.19 |
| 22 | 7.752 | 206.28 |
| 24 | 7.763 | 210.26 |
| 26 | 7.770 | 213.26 |
| 28 | 7.775 | 215.30 |
| 30 | 7.776 | 216.00 |
| all | 7.807 | 256.88 |

A complete set of bands would give about the cell's 360 electrons, so 103 are missing, all in transitions above 23.69 eV. One electron's strength at the energy ΔE adds (4π e² ħ²/mV)/ΔE² = 1.50 eV²/ΔE² to the static permittivity. So the permittivity here is too low, by at most 103 × 1.50/23.69² = 0.27, and by less as far as those transitions lie higher.

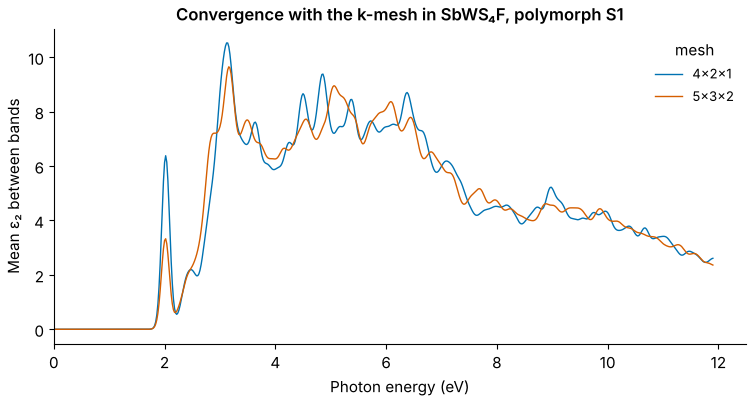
The mean ε₂ of transitions between bands on each k-mesh, as calculated, with no shift and no further smoothing.

#### The gap

The band edges were sought on the finer mesh and in a further run at the held density, at Γ and at the band edges' own points. These are VASP's levels in eV round the gap, where the edges and the least direct gap lie.

```
 k-point     1 :       0.0000    0.0000    0.5000
  band No.  band energies     occupation
    179       3.7754      2.00000
    180       3.8508      2.00000
    181       5.7590      0.00000
    182       5.7751      0.00000
```

So r²SCAN+rVV10 has the valence top at (0, 0, 0.5) and the conduction bottom at (0, 0, 0.5), and its gap is 5.7590 − 3.8508 = 1.908 eV. The least direct gap is 1.908 eV, at (0, 0, 0.5).

A semilocal functional tends to make gaps too narrow, so the levels were calculated again in the hybrid HSE06. A gap needs fewer k-points than a spectrum does. It was run at 500 eV on a 3×2×1 mesh, with the band edges' own points added at no weight where the mesh lacks them. r²SCAN was run first with the same settings and no rVV10, to give the starting orbitals and a gap to compare with.

```
 k-point     5 :       0.0000    0.0000    0.5000
  band No.  band energies     occupation
    179       3.7915      2.00000
    180       3.8672      2.00000
    181       5.7857      0.00000
    182       5.7916      0.00000
```

Its gap is 5.7857 − 3.8672 = 1.919 eV, and its least direct gap among these few points 1.919 eV. The hybrid then took these settings and cycles.

```
ENCUT = 500
NBANDS = 224
GGA = PE
LHFCALC = True
HFSCREEN = 0.20787
PRECFOCK = Fast
```

```
       N       E                     dE             d eps       ncg     rms          rms(c)
DAV:   1    -0.310011655093E+03   -0.31001E+03   -0.94681E+00  3296   0.125E+01    0.115E+02
DAV:   2    -0.310109216784E+03   -0.97562E-01   -0.97890E-01  4448   0.622E+00    0.115E+02
DAV:   3    -0.310089316961E+03    0.19900E-01   -0.85986E-02  3824   0.113E+00    0.956E+01
DAV:   4    -0.310083454713E+03    0.58622E-02   -0.25831E-02  3808   0.680E-01    0.739E+01
DAV:   5    -0.310080480033E+03    0.29747E-02   -0.57706E-03  3120   0.401E-01    0.560E+01
DAV:   6    -0.310079058146E+03    0.14219E-02   -0.18577E-03  2096   0.326E-01    0.418E+01
DAV:   7    -0.310078531039E+03    0.52711E-03   -0.13249E-03  1792   0.385E-01    0.313E+01
DAV:   8    -0.310078383262E+03    0.14778E-03   -0.16430E-03  1808   0.384E-01
   1 F= -.31007838E+03 E0= -.31007838E+03  d E =-.634902E-11
```

These are its levels at every point that was run.

```
 k-point     1 :       0.0000    0.0000    0.0000
  band No.  band energies     occupation
    179       3.5664      2.00000
    180       3.5927      2.00000
    181       5.9532      0.00000
    182       5.9550      0.00000
 k-point     2 :       0.3333    0.0000    0.0000
  band No.  band energies     occupation
    179       3.2109      2.00000
    180       3.3028      2.00000
    181       6.3301      0.00000
    182       6.3970      0.00000
 k-point     3 :       0.0000    0.5000    0.0000
  band No.  band energies     occupation
    179       3.3340      2.00000
    180       3.3384      2.00000
    181       6.1541      0.00000
    182       6.3256      0.00000
 k-point     4 :       0.3333    0.5000    0.0000
  band No.  band energies     occupation
    179       3.2869      2.00000
    180       3.3443      2.00000
    181       6.2294      0.00000
    182       6.2719      0.00000
 k-point     5 :       0.0000    0.0000    0.5000
  band No.  band energies     occupation
    179       3.5819      2.00000
    180       3.6123      2.00000
    181       5.9530      0.00000
    182       5.9550      0.00000
```

The valence top lies at (0, 0, 0.5) and the conduction bottom at (0, 0, 0.5), so the gap is 5.9530 − 3.6123 = 2.341 eV. Among these points the least direct gap is 2.341 eV, at (0, 0, 0.5). At the same settings the hybrid thus changes the gap by +0.422 eV. Those settings, with no rVV10, a lower cutoff and fewer points, take the gap from r²SCAN+rVV10's 1.908 to 1.919 eV, which no error bar here covers. Against the gap of the spectrum's own bands, HSE06's lies 2.3407 − 1.9082 = 0.4325 eV higher. Moving all their empty levels up by that puts their least direct gap at 1.908 + 0.432 = 2.34 eV.

For an error bar both were run again on a 2×2×1 mesh. First r²SCAN, then HSE06:

```
 k-point     5 :       0.0000    0.0000    0.5000
  band No.  band energies     occupation
    179       3.7907      2.00000
    180       3.8694      2.00000
    181       5.7849      0.00000
    182       5.7893      0.00000
```

```
 k-point     5 :       0.0000    0.0000    0.5000
  band No.  band energies     occupation
    179       3.5684      2.00000
    180       3.6122      2.00000
    181       5.9665      0.00000
    182       5.9684      0.00000
```

Here the gaps are 5.7849 − 3.8694 = 1.916 eV and 5.9665 − 3.6122 = 2.354 eV, so the hybrid's change is +0.439 eV. HSE06's gaps on the two meshes differ by |2.3407 − 2.3543| = 0.0136 eV.

Heavy atoms' orbitals make up part of the band edges, so r²SCAN was also run with spinors and spin–orbit coupling, self-consistently on a 2×2×1 mesh with the band edges' own points added. These are the edges without the coupling, and then with it, where each level holds one electron.

```
 k-point     5 :       0.0000    0.0000    0.5000
  band No.  band energies     occupation
    179       3.7902      2.00000
    180       3.8689      2.00000
    181       5.7846      0.00000
    182       5.7886      0.00000
```

```
 k-point     5 :       0.0000    0.0000    0.5000
  band No.  band energies     occupation
    357       3.8773      1.00000
    358       3.8773      1.00000
    359       3.9782      1.00000
    360       3.9782      1.00000
    361       5.6986      0.00000
    362       5.6987      0.00000
    363       5.7310      0.00000
    364       5.7311      0.00000
```

The gap goes from 5.7846 − 3.8689 = 1.916 eV to 5.6986 − 3.9782 = 1.720 eV, a change of -0.195 eV. Added to HSE06's gap, that gives 2.15 eV. The spectrum below leaves the coupling out.

#### Which transitions are allowed

A transition's oscillator strength along an axis is f = ΔE |r|² / (ħ²/2m), with r the dipole between its two states, read from VASP's file WAVEDER. It is added up over degenerate levels, for one spin. ħ²/2m is 3.810 eV Å². Here and below, physical constants are CODATA's. V1 is the highest filled band and C1 the lowest empty one. Here a transition counts as allowed if f reaches 0.05 along some axis, as forbidden if it stays under 0.001, and as weak in between. These are the lowest at the points of the further run, among those from at most the 11 highest filled bands to at most the 7 lowest empty ones, with r²SCAN+rVV10's own energies.

At (0, 0, 0.5):

| ΔE (eV) | From | To | r² along x, y, z (Å²) | f along x | f along y | f along z | Kind |
| --- | --- | --- | --- | --- | --- | --- | --- |
| 1.908 | V1 (W d 73% and S p 19%) | C1 (W d 50%, Sb p 19% and S p 18%) | 0.0000, 0.0000, 0.3054 | 0.0000 | 0.0000 | 0.1529 | allowed |
| 1.925 | V1 (W d 73% and S p 19%) | C2+3 (W d 85%) | 0.0564, 0.0699, 0.0300 | 0.0285 | 0.0353 | 0.0152 | weak |
| 1.974 | V1 (W d 73% and S p 19%) | C4 (W d 63% and S p 23%) | 0.0025, 0.0000, 0.0000 | 0.0013 | 0.0000 | 0.0000 | weak |
| 1.984 | V2 (W d 77% and S p 17%) | C1 (W d 50%, Sb p 19% and S p 18%) | 0.3618, 0.0000, 0.0000 | 0.1883 | 0.0000 | 0.0000 | allowed |
| 2.000 | V2 (W d 77% and S p 17%) | C2+3 (W d 85%) | 4.8097, 5.1029, 0.0000 | 2.5248 | 2.6787 | 0.0000 | allowed |
| 2.011 | V3 (W d 83% and S p 14%) | C1 (W d 50%, Sb p 19% and S p 18%) | 0.0000, 0.3501, 0.0045 | 0.0000 | 0.1848 | 0.0024 | allowed |
| 2.028 | V3 (W d 83% and S p 14%) | C2+3 (W d 85%) | 5.4954, 5.2050, 0.0007 | 2.9245 | 2.7700 | 0.0004 | allowed |
| 2.050 | V2 (W d 77% and S p 17%) | C4 (W d 63% and S p 23%) | 0.0000, 0.0038, 0.0136 | 0.0000 | 0.0021 | 0.0073 | weak |
| 2.077 | V3 (W d 83% and S p 14%) | C4 (W d 63% and S p 23%) | 0.0001, 0.0000, 0.0000 | 0.0001 | 0.0000 | 0.0000 | forbidden |
| 2.300 | V1 (W d 73% and S p 19%) | C5 (Sb p 36%, W d 30% and S p 20%) | 0.0000, 0.0113, 0.2299 | 0.0000 | 0.0068 | 0.1388 | allowed |
| 2.347 | V4 (S p 57%, Sb p 16% and W d 16%) | C1 (W d 50%, Sb p 19% and S p 18%) | 0.1206, 0.0000, 0.0000 | 0.0743 | 0.0000 | 0.0000 | allowed |
| 2.363 | V4 (S p 57%, Sb p 16% and W d 16%) | C2+3 (W d 85%) | 0.3753, 0.5655, 0.0000 | 0.2328 | 0.3507 | 0.0000 | allowed |

At Γ:

| ΔE (eV) | From | To | r² along x, y, z (Å²) | f along x | f along y | f along z | Kind |
| --- | --- | --- | --- | --- | --- | --- | --- |
| 1.946 | V1 (W d 73% and S p 19%) | C1+2 (W d 86%) | 0.1212, 0.1202, 0.0000 | 0.0619 | 0.0614 | 0.0000 | allowed |
| 1.963 | V1 (W d 73% and S p 19%) | C3 (W d 52%, S p 24% and Sb p 13%) | 0.0080, 0.0000, 0.0000 | 0.0041 | 0.0000 | 0.0000 | weak |
| 2.013 | V1 (W d 73% and S p 19%) | C4 (W d 58% and S p 23%) | 0.0000, 0.0557, 0.0076 | 0.0000 | 0.0294 | 0.0040 | weak |
| 2.018 | V2 (W d 81% and S p 15%) | C1+2 (W d 86%) | 5.4277, 5.3874, 0.0001 | 2.8756 | 2.8542 | 0.0001 | allowed |
| 2.025 | V3 (W d 83% and S p 15%) | C1+2 (W d 86%) | 5.3691, 5.3899, 0.0000 | 2.8539 | 2.8650 | 0.0000 | allowed |
| 2.036 | V2 (W d 81% and S p 15%) | C3 (W d 52%, S p 24% and Sb p 13%) | 0.0004, 0.0113, 0.0016 | 0.0002 | 0.0060 | 0.0008 | weak |
| 2.042 | V3 (W d 83% and S p 15%) | C3 (W d 52%, S p 24% and Sb p 13%) | 0.0058, 0.0003, 0.0000 | 0.0031 | 0.0002 | 0.0000 | weak |
| 2.086 | V2 (W d 81% and S p 15%) | C4 (W d 58% and S p 23%) | 0.0126, 0.0000, 0.0000 | 0.0069 | 0.0000 | 0.0000 | weak |
| 2.092 | V3 (W d 83% and S p 15%) | C4 (W d 58% and S p 23%) | 0.0000, 0.0350, 0.0031 | 0.0000 | 0.0192 | 0.0017 | weak |
| 2.302 | V1 (W d 73% and S p 19%) | C5 (W d 37%, Sb p 32% and S p 18%) | 0.0009, 0.0000, 0.0000 | 0.0006 | 0.0000 | 0.0000 | forbidden |
| 2.334 | V4 (S p 62% and Sb p 18%) | C1+2 (W d 86%) | 0.1556, 0.1413, 0.0012 | 0.0954 | 0.0866 | 0.0008 | allowed |
| 2.351 | V4 (S p 62% and Sb p 18%) | C3 (W d 52%, S p 24% and Sb p 13%) | 0.0194, 0.0000, 0.0000 | 0.0120 | 0.0000 | 0.0000 | weak |

The lowest transition, at (0, 0, 0.5), goes from W d 73% and S p 19% to W d 50%, Sb p 19% and S p 18%. It is allowed, with f = 0.153 along z.

#### The spectrum

These are rows of VASP's imaginary part, every 0.1 eV and then every 0.5, on the 5×3×2 mesh, from just under the gap, before any shift.

```
  frequency dependent IMAGINARY DIELECTRIC FUNCTION (independent particle, no local field effects) density-density
     E(ev)      X         Y         Z
    1.700000    0.000431    0.000437    0.000981
    1.800000    0.055687    0.054965    0.023521
    1.900000    1.311132    1.306776    0.078691
    2.000000    4.790552    4.813521    0.063995
    2.100000    2.583838    2.619260    0.242540
    2.200000    0.472117    0.558042    0.855555
    2.300000    0.983063    0.978776    1.428125
    2.400000    1.929180    1.965142    1.829995
    2.500000    2.578261    2.873605    1.532562
    2.600000    3.505912    3.771698    1.365492
    2.700000    5.889276    5.791390    1.183333
    2.800000    8.953527    9.917732    1.119276
    2.900000    9.831192   10.778668    1.339516
    3.000000    9.735388   10.847219    1.660589
    3.100000   11.752730   13.260852    1.774929
    3.200000   12.204073   14.023959    1.965096
    3.300000    9.562106   10.772392    2.243888
    3.400000    8.689128   10.835737    2.445233
    3.500000    9.671912   10.643860    2.813391
    3.600000    9.020079    9.349339    2.944157
    3.700000    8.481769    9.006163    3.001124
    3.800000    7.898025    8.369202    3.365046
    3.900000    6.739478    8.639282    3.365621
    4.000000    6.771210    8.606769    3.447363
    4.100000    7.701470    8.381256    3.513018
    4.200000    7.807982    8.480206    3.563448
    4.300000    7.436638    8.707388    3.941327
    4.400000    8.803519    8.513260    4.234877
    4.500000    9.828683    8.903976    4.143601
    4.600000    9.846006    8.879006    4.028007
    4.700000    8.537462    8.528142    4.123164
    4.800000    8.268908    8.447630    4.660243
    4.900000    8.287176    9.357280    5.428393
    5.000000    8.400906   11.382277    6.257037
    5.100000    9.100111   10.949829    6.561332
    5.200000    9.805434    9.564546    6.391519
    5.300000    9.758768    8.742996    6.161768
    5.400000    8.721664    8.061930    6.889081
    5.500000    7.399599    7.279956    7.129077
    5.600000    6.328229    7.473518    6.631394
    5.700000    6.592907    8.357412    7.299309
    5.800000    6.401323    8.221134    8.654095
    5.900000    6.628545    8.424854    8.959381
    6.000000    7.606884    8.081288    8.663087
    6.100000    8.215985    7.391123    9.457103
    6.200000    6.958545    6.689060    9.377077
    6.300000    5.660817    5.941866   10.300885
    6.400000    5.210183    5.679921   12.205342
    6.500000    4.864453    5.227790   12.716822
    6.600000    4.812839    4.620401   10.472270
    6.700000    5.292727    4.859274    8.665804
    6.800000    5.738324    5.332672    8.517803
    6.900000    5.553074    5.309062    8.130511
    7.000000    5.663511    5.464287    6.936963
    7.100000    5.872610    5.324675    6.106226
    7.200000    5.782974    4.993131    6.187450
    7.300000    4.897972    4.349917    5.889795
    7.400000    4.606605    4.066473    5.103864
    7.500000    5.304495    4.122175    4.989682
    7.600000    5.651054    4.523596    4.949422
    7.700000    5.927320    5.016280    4.567883
    7.800000    5.212690    4.864018    4.257043
    7.900000    4.655215    5.365655    3.992422
    8.000000    4.945879    5.150196    4.026539
    8.100000    4.843474    4.267980    4.234488
    8.200000    4.752101    4.260578    4.228868
    8.300000    4.468169    4.080908    4.606132
    8.400000    3.930730    3.785390    4.899285
    8.500000    3.771193    3.696864    4.798708
    8.600000    3.752924    3.638910    4.642655
    8.700000    3.827183    3.428271    4.871220
    8.800000    4.332312    3.621891    5.270004
    8.900000    4.649253    3.893964    5.266555
    9.000000    4.205748    3.848641    5.599684
    9.100000    3.607766    3.640023    6.031391
    9.200000    3.468035    3.436641    6.094675
    9.300000    3.743931    3.684757    5.909157
    9.400000    3.941787    3.816405    5.626534
    9.500000    3.923115    3.849659    5.559847
    9.600000    3.167081    3.577080    5.864191
    9.700000    2.871661    3.016234    6.205796
    9.800000    3.348646    3.273576    6.347201
    9.900000    3.397975    3.203231    6.566077
   10.000000    3.155568    3.227618    5.824977
   10.100000    3.449917    3.275315    5.153684
   10.200000    3.601814    3.261679    4.992071
   10.300000    3.249354    3.368158    4.739306
   10.400000    3.192753    3.501200    4.485095
   10.500000    3.199210    3.230783    4.387740
   10.600000    3.227482    3.006488    4.350779
   10.700000    3.252838    2.969149    4.118221
   10.800000    3.362377    3.051431    3.787739
   10.900000    3.260609    3.076669    3.704302
   11.000000    2.902522    2.957359    3.610258
   11.100000    2.874306    2.815953    3.446753
   11.200000    2.914853    2.756287    3.521661
   11.300000    2.947482    2.804529    3.527504
   11.400000    2.708734    2.747616    3.128382
   11.500000    2.638372    2.753900    2.881458
   11.600000    2.657924    2.694613    2.962227
   11.700000    2.471678    2.416020    2.804506
   11.800000    2.436129    2.396166    2.499812
   11.900000    2.378837    2.379935    2.315274
   12.000000    2.396542    2.541026    2.504490
   12.500000    2.089374    2.170342    2.147490
   13.000000    1.890387    1.871342    1.863435
   13.500000    1.783334    1.676567    1.677035
   14.000000    1.657512    1.492034    1.547011
   14.500000    1.464342    1.306579    1.269994
   15.000000    1.165019    1.229129    1.183545
   15.500000    1.049565    0.992907    1.006807
   16.000000    0.853246    0.847898    0.788241
   16.500000    0.780382    0.833465    0.697073
   17.000000    0.805903    0.813245    0.619874
   17.500000    0.679458    0.668615    0.568196
   18.000000    0.568803    0.575587    0.541168
   18.500000    0.562497    0.515433    0.471759
   19.000000    0.445566    0.479483    0.424930
   19.500000    0.374695    0.416737    0.342736
   20.000000    0.328432    0.351574    0.315610
   20.500000    0.307606    0.319375    0.295819
   21.000000    0.284209    0.280317    0.279347
   21.500000    0.259466    0.254867    0.257335
   22.000000    0.241803    0.225956    0.242430
   22.500000    0.223079    0.213131    0.209132
   23.000000    0.200134    0.198480    0.196171
   23.500000    0.189461    0.192609    0.194261
```

Every transition under 30 eV was moved up by the 0.432 eV that brings the gap to HSE06's, with its dipole kept, and ε₁ was found again. That takes the mean static permittivity from 7.81 to 7.24, with principal values from 5.89 to 8.08.

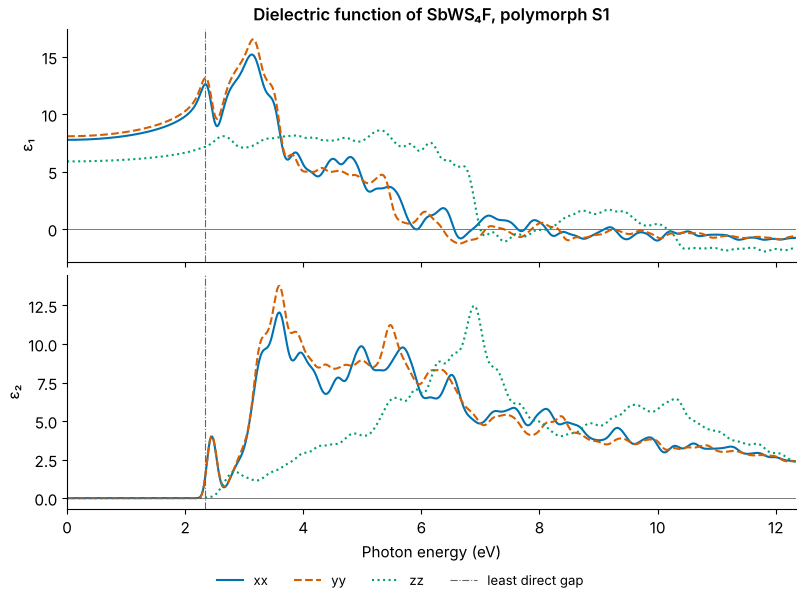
The real (top) and imaginary (bottom) diagonal parts of the dielectric tensor from independent transitions in r²SCAN+rVV10, moved up by 0.43 eV to HSE06's gap, smoothed by 0.05 eV.

The table gives the tensor that results, in the axes above, each value as a mean over 0.02 eV. The complex index is n + ik = √ε, the absorption coefficient is α = 4πk/λ, and the reflectance face on is |(√ε − 1)/(√ε + 1)|². In the table n, k and α are those of the mean of the tensor's diagonal, and R is the mean over its three principal polarisations.

| Energy (eV) | ε₁ xx | ε₁ yy | ε₁ zz | ε₁ xy | ε₁ xz | ε₁ yz | ε₂ xx | ε₂ yy | ε₂ zz | ε₂ xy | ε₂ xz | ε₂ yz | n | k | α (1/µm) | R (%) |
| --- | --- | --- | --- | --- | --- | --- | --- | --- | --- | --- | --- | --- | --- | --- | --- | --- |
| 0.0 | 7.76 | 8.08 | 5.89 | 0.00 | 0.00 | -0.03 | 0.00 | 0.00 | 0.00 | 0.00 | 0.00 | 0.00 | 2.691 | 0.000 | 0.00 | 20.9 |
| 0.5 | 7.85 | 8.16 | 5.92 | 0.00 | 0.00 | -0.03 | 0.00 | 0.00 | 0.00 | 0.00 | 0.00 | 0.00 | 2.704 | 0.000 | 0.00 | 21.0 |
| 1.0 | 8.11 | 8.45 | 6.03 | 0.00 | 0.00 | -0.03 | 0.00 | 0.00 | 0.00 | 0.00 | 0.00 | 0.00 | 2.744 | 0.000 | 0.00 | 21.5 |
| 1.4 | 8.51 | 8.88 | 6.20 | 0.00 | 0.00 | -0.03 | 0.00 | 0.00 | 0.00 | 0.00 | 0.00 | 0.00 | 2.804 | 0.000 | 0.00 | 22.3 |
| 1.5 | 8.65 | 9.02 | 6.25 | 0.00 | 0.00 | -0.03 | 0.00 | 0.00 | 0.00 | 0.00 | 0.00 | 0.00 | 2.824 | 0.000 | 0.00 | 22.6 |
| 1.6 | 8.81 | 9.19 | 6.31 | 0.00 | 0.00 | -0.03 | 0.00 | 0.00 | 0.00 | 0.00 | 0.00 | 0.00 | 2.847 | 0.000 | 0.00 | 22.8 |
| 1.7 | 8.99 | 9.39 | 6.38 | 0.00 | 0.00 | -0.03 | 0.00 | 0.00 | 0.00 | 0.00 | 0.00 | 0.00 | 2.873 | 0.000 | 0.00 | 23.2 |
| 1.8 | 9.21 | 9.62 | 6.45 | 0.00 | 0.00 | -0.03 | 0.00 | 0.00 | 0.00 | 0.00 | 0.00 | 0.00 | 2.903 | 0.000 | 0.00 | 23.5 |
| 1.9 | 9.47 | 9.90 | 6.54 | 0.00 | 0.00 | -0.03 | 0.00 | 0.00 | 0.00 | 0.00 | 0.00 | 0.00 | 2.939 | 0.000 | 0.00 | 24.0 |
| 2.0 | 9.81 | 10.25 | 6.64 | 0.00 | 0.00 | -0.03 | 0.00 | 0.00 | 0.00 | 0.00 | 0.00 | 0.00 | 2.983 | 0.000 | 0.00 | 24.5 |
| 2.1 | 10.25 | 10.72 | 6.77 | 0.00 | 0.00 | -0.03 | 0.00 | 0.00 | 0.00 | 0.00 | 0.00 | 0.00 | 3.041 | 0.000 | 0.00 | 25.2 |
| 2.2 | 10.97 | 11.47 | 6.93 | 0.00 | 0.00 | -0.02 | 0.00 | 0.00 | 0.00 | 0.00 | 0.00 | 0.00 | 3.129 | 0.000 | 0.00 | 26.2 |
| 2.3 | 12.48 | 13.00 | 7.09 | 0.00 | 0.00 | -0.01 | 0.00 | 0.00 | 0.00 | 0.00 | 0.00 | 0.00 | 3.295 | 0.000 | 0.00 | 27.9 |
| 2.4 | 12.62 | 13.21 | 7.28 | 0.00 | 0.00 | 0.01 | 3.97 | 3.97 | 0.06 | 0.00 | 0.00 | 0.00 | 3.346 | 0.399 | 9.70 | 29.2 |
| 2.5 | 8.61 | 9.23 | 7.69 | 0.00 | 0.00 | 0.03 | 3.77 | 3.81 | 0.13 | 0.00 | 0.00 | 0.01 | 2.950 | 0.436 | 11.05 | 25.6 |
| 2.6 | 9.43 | 10.08 | 8.11 | 0.00 | 0.00 | 0.08 | 0.67 | 0.75 | 0.62 | 0.00 | 0.00 | 0.06 | 3.036 | 0.112 | 2.96 | 25.4 |
| 2.7 | 11.50 | 12.13 | 8.05 | 0.00 | 0.01 | 0.07 | 0.72 | 0.76 | 1.28 | 0.00 | 0.01 | 0.14 | 3.253 | 0.141 | 3.86 | 27.9 |
| 2.8 | 12.56 | 13.38 | 7.68 | 0.00 | -0.02 | 0.03 | 1.65 | 1.65 | 1.77 | 0.00 | 0.01 | 0.29 | 3.357 | 0.252 | 7.14 | 29.1 |
| 2.9 | 13.15 | 14.12 | 7.10 | 0.01 | 0.00 | -0.17 | 2.39 | 2.58 | 1.65 | -0.01 | -0.03 | 0.31 | 3.400 | 0.325 | 9.54 | 29.4 |
| 3.0 | 14.18 | 14.94 | 7.09 | 0.00 | 0.02 | -0.33 | 3.13 | 3.49 | 1.40 | 0.01 | 0.00 | 0.28 | 3.495 | 0.382 | 11.63 | 30.4 |
| 3.1 | 15.33 | 16.35 | 7.14 | 0.00 | 0.01 | -0.44 | 5.09 | 4.96 | 1.23 | -0.02 | 0.01 | 0.04 | 3.634 | 0.517 | 16.25 | 31.9 |
| 3.2 | 14.97 | 16.64 | 7.38 | 0.01 | -0.01 | -0.28 | 7.93 | 8.66 | 1.12 | 0.02 | 0.02 | -0.11 | 3.693 | 0.800 | 25.94 | 33.4 |
| 3.3 | 12.85 | 13.83 | 7.74 | -0.02 | -0.03 | -0.12 | 9.70 | 10.61 | 1.22 | -0.01 | 0.00 | 0.01 | 3.536 | 1.015 | 33.94 | 33.6 |
| 3.4 | 11.61 | 12.77 | 7.90 | 0.04 | -0.01 | -0.33 | 9.62 | 10.66 | 1.58 | -0.01 | -0.04 | 0.22 | 3.446 | 1.057 | 36.43 | 33.4 |
| 3.5 | 11.36 | 12.47 | 7.89 | 0.00 | 0.04 | -0.58 | 10.94 | 12.31 | 1.75 | 0.08 | -0.01 | -0.01 | 3.466 | 1.202 | 42.64 | 34.4 |
| 3.6 | 8.42 | 8.92 | 8.01 | -0.08 | 0.00 | -0.55 | 12.55 | 14.46 | 1.89 | -0.03 | 0.04 | -0.21 | 3.261 | 1.477 | 53.90 | 35.6 |
| 3.7 | 5.75 | 5.83 | 8.08 | 0.04 | -0.03 | -0.54 | 10.44 | 11.68 | 2.17 | -0.05 | -0.01 | -0.40 | 2.913 | 1.389 | 52.10 | 33.4 |
| 3.8 | 6.40 | 6.78 | 8.10 | 0.02 | 0.01 | -0.30 | 8.65 | 10.50 | 2.36 | 0.04 | -0.02 | -0.61 | 2.931 | 1.223 | 47.10 | 31.6 |
| 3.9 | 6.84 | 5.73 | 8.18 | -0.04 | 0.00 | -0.11 | 9.35 | 10.95 | 2.67 | 0.01 | 0.00 | -0.43 | 2.936 | 1.304 | 51.56 | 32.5 |
| 4.0 | 5.46 | 4.89 | 7.96 | 0.00 | 0.00 | -0.28 | 9.44 | 9.71 | 2.96 | -0.03 | 0.00 | -0.46 | 2.799 | 1.316 | 53.36 | 31.8 |
| 4.1 | 5.12 | 5.07 | 7.92 | 0.01 | -0.01 | -0.10 | 8.56 | 9.13 | 2.95 | 0.02 | 0.00 | -0.70 | 2.756 | 1.248 | 51.86 | 30.8 |
| 4.2 | 4.61 | 4.89 | 8.00 | -0.01 | 0.00 | 0.11 | 8.24 | 8.57 | 3.25 | -0.01 | 0.00 | -0.62 | 2.712 | 1.233 | 52.50 | 30.4 |
| 4.3 | 4.61 | 5.46 | 7.73 | 0.01 | -0.01 | 0.19 | 7.02 | 8.46 | 3.43 | -0.01 | 0.00 | -0.59 | 2.701 | 1.167 | 50.84 | 29.2 |
| 4.4 | 5.61 | 5.01 | 7.73 | 0.01 | 0.00 | 0.29 | 6.63 | 8.76 | 3.41 | -0.01 | -0.01 | -0.52 | 2.727 | 1.149 | 51.24 | 29.2 |
| 4.5 | 6.30 | 5.00 | 7.68 | 0.01 | 0.02 | 0.38 | 7.35 | 8.33 | 3.51 | 0.00 | -0.01 | -0.46 | 2.768 | 1.156 | 52.72 | 29.5 |
| 4.6 | 5.62 | 5.08 | 7.80 | 0.01 | 0.01 | 0.32 | 8.03 | 8.43 | 3.50 | 0.01 | 0.02 | -0.34 | 2.760 | 1.205 | 56.19 | 30.1 |
| 4.7 | 5.78 | 4.94 | 7.99 | 0.00 | -0.01 | 0.42 | 7.35 | 8.70 | 3.81 | 0.02 | 0.00 | -0.56 | 2.768 | 1.195 | 56.95 | 30.1 |
| 4.8 | 6.45 | 4.62 | 7.84 | 0.00 | 0.01 | 0.81 | 8.36 | 8.55 | 4.18 | 0.01 | 0.00 | -0.37 | 2.806 | 1.253 | 60.94 | 30.9 |
| 4.9 | 5.79 | 4.77 | 7.57 | -0.02 | -0.01 | 0.83 | 9.48 | 8.72 | 4.19 | 0.00 | 0.00 | 0.05 | 2.798 | 1.334 | 66.26 | 31.6 |
| 5.0 | 4.30 | 4.24 | 7.65 | 0.00 | 0.01 | 0.60 | 10.08 | 9.01 | 4.04 | -0.01 | 0.00 | 0.24 | 2.721 | 1.417 | 71.81 | 32.3 |
| 5.1 | 3.07 | 3.90 | 8.01 | 0.00 | -0.02 | 0.48 | 8.96 | 8.67 | 4.05 | 0.02 | 0.01 | 0.30 | 2.624 | 1.377 | 71.17 | 31.8 |
| 5.2 | 3.49 | 4.22 | 8.46 | -0.02 | -0.01 | 0.31 | 8.20 | 8.41 | 4.47 | -0.01 | -0.03 | 0.37 | 2.669 | 1.316 | 69.38 | 31.2 |
| 5.3 | 3.49 | 4.71 | 8.63 | 0.00 | 0.02 | 0.12 | 8.35 | 8.93 | 5.14 | 0.00 | -0.01 | 0.29 | 2.735 | 1.366 | 73.40 | 32.1 |
| 5.4 | 3.65 | 4.67 | 8.46 | -0.01 | -0.01 | 0.10 | 8.24 | 10.68 | 5.98 | -0.01 | 0.00 | 0.06 | 2.794 | 1.486 | 81.32 | 33.6 |
| 5.5 | 3.68 | 2.00 | 7.84 | 0.01 | 0.01 | 0.34 | 8.87 | 11.47 | 6.50 | -0.01 | -0.01 | 0.01 | 2.695 | 1.660 | 92.55 | 35.4 |
| 5.6 | 3.12 | 0.74 | 7.28 | 0.03 | 0.01 | 0.47 | 9.50 | 9.87 | 6.50 | 0.00 | 0.02 | 0.19 | 2.560 | 1.684 | 95.60 | 35.6 |
| 5.7 | 1.82 | 0.56 | 7.07 | -0.01 | -0.03 | 0.48 | 9.95 | 8.99 | 6.26 | 0.03 | 0.00 | 0.44 | 2.462 | 1.706 | 98.57 | 35.7 |
| 5.8 | 0.50 | 0.42 | 7.58 | -0.02 | 0.01 | 0.23 | 9.09 | 8.28 | 6.49 | -0.01 | -0.02 | 0.69 | 2.374 | 1.675 | 98.46 | 35.7 |
| 5.9 | -0.17 | 0.61 | 6.99 | 0.00 | 0.01 | -0.05 | 7.96 | 7.51 | 7.24 | -0.02 | 0.01 | 0.66 | 2.285 | 1.657 | 99.06 | 35.1 |
| 6.0 | 0.30 | 1.40 | 6.73 | 0.00 | 0.00 | -0.30 | 6.49 | 7.31 | 6.72 | 0.01 | 0.01 | 0.56 | 2.259 | 1.515 | 92.11 | 32.4 |
| 6.1 | 1.15 | 1.56 | 7.46 | -0.01 | -0.02 | -0.34 | 6.52 | 8.15 | 6.98 | -0.02 | 0.01 | 0.26 | 2.384 | 1.514 | 93.61 | 32.7 |
| 6.2 | 1.17 | 0.79 | 7.54 | 0.02 | -0.01 | -0.25 | 6.51 | 8.30 | 8.26 | -0.01 | -0.03 | 0.25 | 2.396 | 1.605 | 100.85 | 34.0 |
| 6.3 | 1.66 | 0.48 | 6.36 | 0.02 | 0.02 | -0.32 | 6.44 | 8.34 | 9.03 | 0.01 | -0.01 | 0.15 | 2.372 | 1.673 | 106.80 | 34.2 |
| 6.4 | 1.94 | -0.38 | 5.93 | -0.01 | 0.02 | -0.21 | 7.25 | 8.28 | 8.58 | 0.01 | 0.00 | 0.06 | 2.336 | 1.721 | 111.61 | 35.2 |
| 6.5 | 0.90 | -0.96 | 6.00 | 0.00 | 0.00 | -0.19 | 8.21 | 7.59 | 9.24 | -0.01 | 0.01 | 0.20 | 2.298 | 1.816 | 119.65 | 37.3 |
| 6.6 | -0.76 | -1.26 | 5.28 | 0.00 | 0.01 | -0.42 | 7.46 | 6.94 | 9.43 | 0.01 | -0.01 | 0.12 | 2.133 | 1.862 | 124.54 | 38.5 |
| 6.7 | -0.84 | -1.25 | 5.63 | 0.00 | 0.01 | -0.31 | 5.95 | 6.13 | 9.83 | 0.00 | 0.01 | -0.13 | 2.071 | 1.763 | 119.75 | 37.4 |
| 6.8 | -0.26 | -0.95 | 5.05 | 0.00 | 0.00 | -0.19 | 5.30 | 5.74 | 11.63 | 0.01 | 0.00 | -0.05 | 2.115 | 1.787 | 123.17 | 36.5 |
| 6.9 | 0.09 | -0.94 | 2.41 | -0.01 | 0.00 | -0.29 | 5.00 | 5.39 | 12.85 | -0.01 | 0.01 | -0.06 | 2.035 | 1.903 | 133.11 | 36.8 |
| 7.0 | 0.67 | -0.66 | -0.37 | 0.01 | 0.01 | -0.20 | 4.77 | 4.80 | 11.29 | 0.01 | 0.01 | -0.23 | 1.849 | 1.881 | 133.42 | 35.4 |
| 7.1 | 1.18 | 0.13 | -0.65 | -0.01 | -0.01 | -0.07 | 5.09 | 4.70 | 9.08 | 0.01 | 0.01 | -0.17 | 1.805 | 1.743 | 125.41 | 32.9 |
| 7.2 | 1.12 | 0.29 | -0.13 | -0.01 | 0.00 | -0.07 | 5.64 | 5.24 | 8.49 | -0.01 | -0.01 | -0.11 | 1.857 | 1.739 | 126.89 | 33.1 |
| 7.3 | 0.76 | 0.09 | -0.68 | 0.00 | 0.00 | -0.06 | 5.63 | 5.30 | 8.36 | -0.01 | 0.01 | -0.13 | 1.801 | 1.784 | 132.03 | 34.2 |
| 7.4 | 0.78 | 0.01 | -1.18 | 0.02 | -0.02 | -0.05 | 5.61 | 5.43 | 7.31 | 0.01 | 0.00 | -0.07 | 1.730 | 1.768 | 132.58 | 34.3 |
| 7.5 | 0.67 | -0.32 | -0.86 | -0.01 | 0.00 | -0.09 | 5.77 | 5.37 | 6.30 | 0.01 | -0.02 | -0.09 | 1.680 | 1.730 | 131.54 | 34.1 |
| 7.6 | 0.15 | -0.62 | -0.31 | 0.00 | 0.01 | -0.13 | 5.93 | 5.16 | 6.12 | -0.01 | 0.01 | -0.12 | 1.656 | 1.732 | 133.43 | 34.2 |
| 7.7 | -0.33 | -0.75 | -0.59 | 0.01 | -0.01 | -0.04 | 5.21 | 4.55 | 6.10 | 0.00 | 0.01 | -0.24 | 1.543 | 1.713 | 133.72 | 34.4 |
| 7.8 | 0.29 | -0.33 | -0.67 | -0.01 | 0.00 | 0.04 | 4.57 | 4.11 | 5.33 | 0.00 | -0.01 | -0.15 | 1.490 | 1.567 | 123.88 | 31.1 |
| 7.9 | 0.88 | 0.16 | -0.15 | 0.00 | 0.02 | 0.04 | 5.09 | 4.07 | 4.97 | -0.01 | -0.01 | -0.14 | 1.584 | 1.487 | 119.06 | 28.8 |
| 8.0 | 0.60 | 0.56 | -0.06 | 0.00 | 0.01 | 0.06 | 5.55 | 4.36 | 5.01 | 0.00 | 0.02 | -0.12 | 1.636 | 1.520 | 123.24 | 29.3 |
| 8.1 | 0.18 | 0.48 | -0.09 | 0.00 | -0.02 | 0.07 | 5.88 | 4.92 | 4.67 | -0.01 | 0.01 | -0.10 | 1.636 | 1.577 | 129.47 | 30.6 |
| 8.2 | -0.66 | 0.10 | 0.11 | 0.01 | -0.01 | 0.11 | 5.52 | 4.90 | 4.34 | 0.00 | -0.02 | -0.08 | 1.545 | 1.593 | 132.36 | 31.3 |
| 8.3 | -0.53 | 0.20 | 0.44 | 0.00 | 0.01 | 0.12 | 4.75 | 5.14 | 4.05 | 0.00 | -0.01 | -0.02 | 1.531 | 1.518 | 127.72 | 29.7 |
| 8.4 | -0.16 | -0.69 | 0.90 | 0.00 | 0.01 | 0.12 | 4.84 | 5.42 | 4.00 | 0.00 | 0.01 | 0.02 | 1.545 | 1.539 | 131.02 | 30.0 |
| 8.5 | -0.46 | -1.08 | 1.15 | -0.01 | -0.01 | 0.09 | 4.93 | 4.47 | 4.21 | 0.00 | 0.01 | 0.11 | 1.485 | 1.528 | 131.61 | 30.7 |
| 8.6 | -0.52 | -0.67 | 1.30 | 0.00 | 0.00 | -0.03 | 4.75 | 4.22 | 4.19 | -0.01 | -0.01 | 0.19 | 1.487 | 1.475 | 128.56 | 29.5 |
| 8.7 | -0.84 | -0.78 | 1.63 | 0.00 | 0.00 | -0.21 | 4.62 | 4.18 | 4.45 | 0.01 | 0.00 | 0.12 | 1.487 | 1.485 | 130.96 | 30.3 |
| 8.8 | -0.84 | -0.74 | 1.55 | -0.01 | 0.00 | -0.26 | 4.05 | 3.85 | 4.82 | -0.01 | 0.00 | -0.04 | 1.454 | 1.458 | 130.08 | 30.3 |
| 8.9 | -0.54 | -0.56 | 1.30 | 0.02 | -0.01 | -0.20 | 3.82 | 3.71 | 4.88 | -0.01 | 0.01 | -0.18 | 1.450 | 1.428 | 128.78 | 29.1 |
| 9.0 | -0.28 | -0.49 | 1.32 | 0.01 | -0.01 | -0.08 | 3.73 | 3.69 | 4.67 | 0.03 | -0.01 | -0.19 | 1.452 | 1.387 | 126.54 | 27.9 |
| 9.1 | -0.02 | -0.40 | 1.62 | -0.03 | 0.01 | -0.07 | 3.78 | 3.47 | 4.75 | 0.00 | -0.01 | -0.14 | 1.486 | 1.345 | 124.07 | 26.8 |
| 9.2 | 0.25 | -0.05 | 1.71 | 0.00 | 0.00 | -0.14 | 4.13 | 3.52 | 5.14 | -0.02 | 0.00 | -0.18 | 1.573 | 1.355 | 126.36 | 26.4 |
| 9.3 | -0.19 | -0.05 | 1.47 | 0.02 | 0.00 | -0.10 | 4.66 | 3.84 | 5.32 | -0.01 | 0.00 | -0.33 | 1.586 | 1.452 | 136.84 | 28.5 |
| 9.4 | -0.81 | -0.28 | 1.60 | 0.01 | 0.00 | 0.04 | 4.38 | 3.88 | 5.44 | 0.02 | 0.00 | -0.35 | 1.539 | 1.484 | 141.36 | 30.0 |
| 9.5 | -0.95 | -0.48 | 1.36 | -0.02 | 0.00 | 0.12 | 3.79 | 3.74 | 5.94 | 0.00 | 0.00 | -0.31 | 1.495 | 1.503 | 144.70 | 31.0 |
| 9.6 | -0.52 | -0.36 | 0.89 | 0.00 | 0.00 | 0.16 | 3.43 | 3.44 | 6.07 | -0.01 | 0.01 | -0.29 | 1.469 | 1.468 | 142.86 | 29.6 |
| 9.7 | -0.25 | -0.10 | 0.46 | 0.01 | -0.01 | 0.24 | 3.67 | 3.59 | 6.01 | 0.00 | 0.00 | -0.24 | 1.493 | 1.480 | 145.55 | 29.1 |
| 9.8 | -0.36 | -0.24 | 0.26 | -0.01 | 0.00 | 0.20 | 3.89 | 3.80 | 5.71 | 0.01 | -0.01 | -0.18 | 1.475 | 1.513 | 150.28 | 30.0 |
| 9.9 | -0.73 | -0.42 | 0.34 | 0.00 | 0.01 | 0.22 | 4.00 | 3.81 | 5.56 | -0.01 | 0.00 | -0.27 | 1.448 | 1.539 | 154.41 | 31.1 |
| 10.0 | -1.13 | -0.76 | 0.48 | 0.01 | -0.01 | 0.40 | 3.42 | 3.77 | 5.73 | 0.00 | 0.00 | -0.28 | 1.389 | 1.549 | 157.00 | 32.7 |
| 10.1 | -0.64 | -0.81 | 0.26 | -0.01 | 0.01 | 0.53 | 2.87 | 3.14 | 6.13 | 0.00 | -0.01 | -0.09 | 1.355 | 1.494 | 152.93 | 31.4 |
| 10.2 | -0.11 | -0.34 | -0.14 | 0.01 | 0.00 | 0.48 | 3.16 | 3.16 | 6.26 | 0.00 | 0.01 | 0.08 | 1.415 | 1.483 | 153.30 | 29.3 |
| 10.3 | -0.38 | -0.47 | -0.67 | -0.01 | -0.01 | 0.41 | 3.48 | 3.27 | 6.53 | 0.00 | -0.01 | 0.21 | 1.405 | 1.576 | 164.49 | 31.7 |
| 10.4 | -0.42 | -0.31 | -1.65 | 0.01 | 0.01 | 0.29 | 3.17 | 3.14 | 6.16 | -0.01 | 0.00 | 0.25 | 1.311 | 1.585 | 167.09 | 32.2 |
| 10.5 | -0.14 | -0.35 | -1.75 | 0.00 | -0.01 | 0.23 | 3.32 | 3.34 | 5.28 | 0.01 | 0.01 | 0.25 | 1.285 | 1.549 | 164.80 | 31.7 |
| 10.6 | -0.37 | -0.37 | -1.63 | -0.01 | 0.00 | 0.17 | 3.62 | 3.25 | 5.06 | -0.02 | -0.02 | 0.27 | 1.277 | 1.556 | 167.17 | 32.3 |
| 10.7 | -0.68 | -0.35 | -1.70 | 0.02 | 0.01 | 0.10 | 3.37 | 3.32 | 4.83 | 0.00 | 0.00 | 0.28 | 1.232 | 1.559 | 169.10 | 33.0 |
| 10.8 | -0.54 | -0.47 | -1.71 | 0.00 | 0.01 | 0.01 | 3.18 | 3.47 | 4.56 | 0.01 | 0.01 | 0.25 | 1.212 | 1.541 | 168.63 | 32.8 |
| 10.9 | -0.50 | -0.78 | -1.63 | -0.01 | 0.00 | -0.02 | 3.20 | 3.32 | 4.41 | 0.01 | 0.02 | 0.17 | 1.184 | 1.540 | 170.17 | 33.3 |
| 11.0 | -0.49 | -0.75 | -1.65 | -0.02 | -0.02 | 0.00 | 3.22 | 3.06 | 4.36 | -0.01 | 0.01 | 0.12 | 1.164 | 1.522 | 169.72 | 33.1 |
| 11.1 | -0.51 | -0.63 | -1.86 | 0.01 | -0.02 | 0.04 | 3.24 | 2.98 | 4.22 | -0.02 | -0.02 | 0.12 | 1.145 | 1.520 | 170.98 | 33.2 |
| 11.2 | -0.56 | -0.56 | -1.88 | 0.01 | 0.01 | 0.04 | 3.34 | 3.03 | 3.87 | 0.02 | -0.02 | 0.16 | 1.130 | 1.509 | 171.32 | 33.4 |
| 11.3 | -0.85 | -0.66 | -1.73 | -0.02 | 0.02 | 0.00 | 3.34 | 3.09 | 3.71 | 0.00 | -0.01 | 0.17 | 1.111 | 1.521 | 174.15 | 34.1 |
| 11.4 | -0.98 | -0.77 | -1.73 | 0.00 | 0.01 | -0.04 | 2.99 | 2.99 | 3.66 | -0.01 | 0.01 | 0.14 | 1.062 | 1.512 | 174.71 | 34.8 |
| 11.5 | -0.79 | -0.79 | -1.71 | 0.00 | 0.00 | -0.04 | 2.86 | 2.86 | 3.49 | 0.00 | 0.01 | 0.11 | 1.039 | 1.475 | 171.93 | 34.1 |
| 11.6 | -0.73 | -0.72 | -1.58 | 0.00 | -0.01 | -0.06 | 2.89 | 2.76 | 3.47 | 0.00 | -0.01 | 0.09 | 1.047 | 1.452 | 170.66 | 33.2 |
| 11.7 | -0.81 | -0.67 | -1.75 | 0.00 | 0.01 | -0.02 | 2.96 | 2.79 | 3.57 | 0.01 | -0.01 | 0.03 | 1.052 | 1.477 | 175.15 | 33.8 |
| 11.8 | -0.98 | -0.74 | -2.00 | -0.01 | 0.01 | 0.05 | 2.81 | 2.79 | 3.29 | 0.00 | 0.01 | 0.05 | 0.992 | 1.493 | 178.53 | 35.6 |
| 11.9 | -0.86 | -0.75 | -1.87 | -0.01 | -0.01 | 0.04 | 2.63 | 2.75 | 2.92 | -0.01 | 0.01 | 0.14 | 0.959 | 1.442 | 173.93 | 35.0 |
| 12.0 | -0.86 | -0.87 | -1.70 | 0.01 | -0.01 | -0.05 | 2.68 | 2.74 | 2.93 | -0.02 | -0.01 | 0.15 | 0.966 | 1.442 | 175.38 | 34.9 |
| 12.1 | -0.94 | -0.94 | -1.83 | 0.02 | 0.01 | -0.06 | 2.53 | 2.48 | 2.88 | 0.00 | -0.01 | 0.08 | 0.914 | 1.439 | 176.52 | 36.0 |
| 12.2 | -0.81 | -0.72 | -1.85 | 0.01 | 0.01 | -0.03 | 2.42 | 2.36 | 2.59 | 0.02 | 0.01 | 0.10 | 0.889 | 1.384 | 171.10 | 34.9 |
| 12.3 | -0.79 | -0.64 | -1.65 | -0.01 | -0.01 | -0.07 | 2.42 | 2.41 | 2.36 | 0.01 | 0.01 | 0.09 | 0.888 | 1.348 | 167.99 | 34.1 |
| 12.5 | -0.59 | -0.47 | -1.41 | 0.00 | 0.00 | -0.08 | 2.57 | 2.83 | 2.67 | -0.01 | 0.00 | 0.09 | 0.997 | 1.348 | 170.78 | 31.5 |
| 13.0 | -0.73 | -0.82 | -1.42 | 0.00 | 0.00 | -0.03 | 2.15 | 2.17 | 2.05 | 0.00 | 0.00 | 0.01 | 0.824 | 1.291 | 170.11 | 34.1 |
| 13.5 | -0.98 | -1.02 | -1.28 | -0.01 | -0.01 | -0.07 | 1.85 | 1.85 | 1.80 | 0.01 | 0.00 | 0.04 | 0.722 | 1.270 | 173.80 | 36.9 |
| 14.0 | -0.84 | -0.90 | -1.07 | 0.00 | 0.00 | -0.06 | 1.79 | 1.67 | 1.69 | 0.00 | -0.01 | 0.04 | 0.714 | 1.202 | 170.62 | 34.9 |
| 14.5 | -0.78 | -0.78 | -1.07 | 0.01 | 0.00 | -0.03 | 1.68 | 1.48 | 1.53 | 0.00 | -0.01 | -0.05 | 0.676 | 1.155 | 169.76 | 34.8 |
| 15.0 | -0.96 | -0.87 | -0.95 | 0.00 | 0.00 | 0.00 | 1.38 | 1.26 | 1.27 | 0.00 | 0.00 | -0.02 | 0.580 | 1.124 | 170.83 | 38.3 |
| 15.5 | -0.74 | -0.73 | -0.91 | 0.00 | -0.01 | -0.01 | 1.18 | 1.23 | 1.15 | 0.00 | 0.01 | -0.02 | 0.563 | 1.054 | 165.53 | 36.7 |
| 16.0 | -0.66 | -0.56 | -0.83 | 0.00 | 0.00 | 0.03 | 1.04 | 1.06 | 1.00 | 0.00 | 0.00 | -0.03 | 0.528 | 0.981 | 159.04 | 35.9 |
| 16.5 | -0.54 | -0.51 | -0.70 | 0.00 | -0.01 | 0.01 | 0.86 | 0.83 | 0.78 | 0.00 | 0.00 | -0.01 | 0.461 | 0.893 | 149.34 | 37.1 |
| 17.0 | -0.46 | -0.43 | -0.61 | -0.01 | 0.00 | -0.01 | 0.77 | 0.83 | 0.67 | 0.00 | 0.00 | 0.02 | 0.450 | 0.838 | 144.35 | 36.1 |
| 17.5 | -0.44 | -0.42 | -0.47 | 0.00 | 0.00 | 0.00 | 0.79 | 0.80 | 0.61 | 0.00 | 0.00 | -0.01 | 0.455 | 0.807 | 143.09 | 34.6 |
| 18.0 | -0.40 | -0.37 | -0.39 | 0.00 | 0.00 | 0.00 | 0.67 | 0.67 | 0.56 | 0.00 | 0.00 | 0.00 | 0.421 | 0.750 | 136.83 | 34.9 |
| 18.5 | -0.30 | -0.29 | -0.29 | 0.00 | 0.00 | 0.01 | 0.56 | 0.58 | 0.54 | 0.00 | 0.00 | 0.00 | 0.412 | 0.682 | 127.85 | 33.0 |
| 19.0 | -0.29 | -0.27 | -0.24 | 0.00 | 0.00 | 0.01 | 0.53 | 0.50 | 0.47 | 0.00 | 0.00 | -0.01 | 0.389 | 0.647 | 124.54 | 33.8 |
| 19.5 | -0.23 | -0.19 | -0.20 | 0.00 | 0.00 | 0.00 | 0.43 | 0.46 | 0.42 | 0.00 | 0.00 | -0.01 | 0.371 | 0.587 | 116.04 | 33.3 |
| 20.0 | -0.13 | -0.14 | -0.11 | 0.00 | 0.00 | -0.01 | 0.38 | 0.40 | 0.34 | 0.00 | 0.00 | -0.01 | 0.365 | 0.512 | 103.72 | 31.3 |
| 20.5 | -0.05 | -0.06 | -0.05 | 0.00 | 0.00 | 0.01 | 0.33 | 0.35 | 0.31 | 0.00 | 0.00 | -0.01 | 0.375 | 0.440 | 91.47 | 28.1 |
| 21.0 | -0.01 | -0.03 | 0.02 | 0.00 | 0.00 | 0.01 | 0.30 | 0.31 | 0.29 | 0.00 | 0.00 | 0.00 | 0.386 | 0.393 | 83.72 | 25.6 |
| 21.5 | 0.05 | 0.04 | 0.06 | 0.00 | 0.00 | 0.01 | 0.28 | 0.28 | 0.28 | 0.00 | 0.00 | 0.00 | 0.407 | 0.341 | 74.31 | 22.3 |
| 22.0 | 0.09 | 0.10 | 0.10 | 0.00 | 0.00 | 0.00 | 0.25 | 0.26 | 0.25 | 0.00 | 0.00 | 0.00 | 0.431 | 0.296 | 66.11 | 19.3 |
| 22.5 | 0.15 | 0.14 | 0.13 | 0.00 | 0.00 | 0.00 | 0.24 | 0.22 | 0.24 | 0.00 | 0.00 | 0.00 | 0.452 | 0.258 | 58.81 | 16.8 |
| 23.0 | 0.18 | 0.18 | 0.18 | 0.00 | 0.00 | 0.00 | 0.22 | 0.21 | 0.21 | 0.00 | 0.00 | 0.00 | 0.480 | 0.223 | 51.99 | 14.3 |
| 23.5 | 0.21 | 0.22 | 0.22 | 0.00 | 0.00 | 0.00 | 0.20 | 0.20 | 0.19 | 0.00 | 0.00 | 0.00 | 0.506 | 0.195 | 46.46 | 12.3 |
| 24.0 | 0.24 | 0.25 | 0.25 | 0.00 | 0.00 | 0.01 | 0.19 | 0.19 | 0.19 | 0.00 | 0.00 | 0.00 | 0.528 | 0.180 | 43.72 | 10.8 |

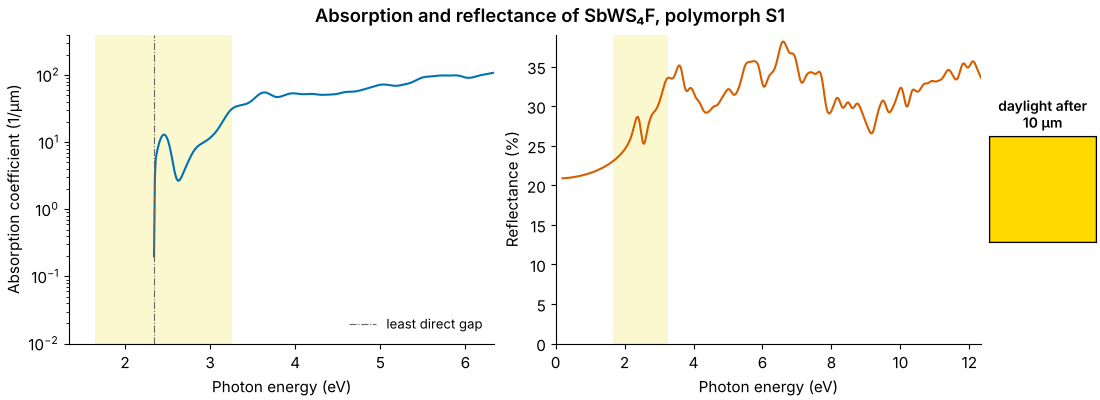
The absorption coefficient of the mean permittivity (left), and the reflectance face on as a mean over polarisations, smoothed by 0.05 eV (middle), moved up by 0.43 eV to HSE06's gap. Yellow marks the visible range. The square is the colour of daylight after 10 µm of the crystal, with no loss to reflection.

Daylight that has passed 10 µm of the crystal has the CIELAB coordinates L* 90, a* 7, b* 145, which is yellow. With no shift it has L* 13, a* 52, b* 22, which is dark red. Daylight and the eye are the CIE's standards, D65 and the observer of 1931.

These are the most prominent peaks of the mean ε₂ between bands below 12 eV, after smoothing by 0.1 eV. The shares are those of the transitions within 0.25 eV of each, by the shells on which they start and end.

| Energy (eV) | ε₂ | Largest shares |
| --- | --- | --- |
| 2.46 | 1.93 | W d → W d 67% and S p → W d 14% |
| 3.60 | 8.67 | W d → W d 30%, S p → W d 20% and W d → S p 11% |
| 5.54 | 8.63 | S p → W d 23%, W d → W d 13% and S p → S p 12% |
| 6.46 | 8.10 | S p → W d 20%, S p → S p 11% and S p → Sb p 10% |

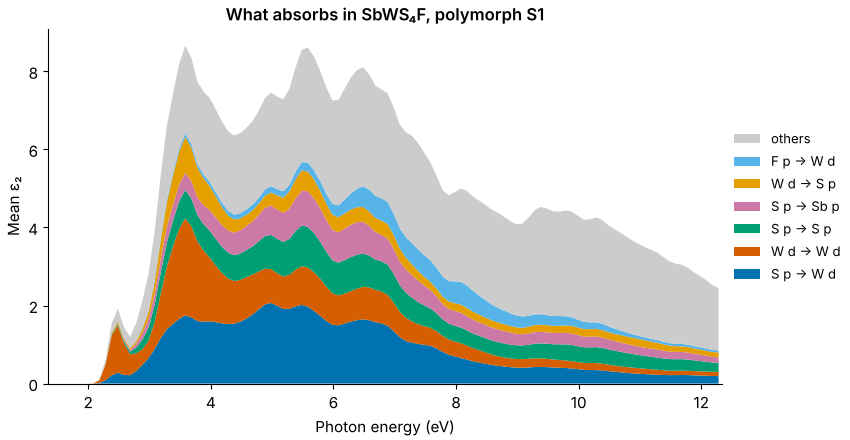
The mean ε₂, moved up by 0.43 eV to HSE06's gap, smoothed by 0.1 eV and split by the shells on which its transitions start and end. The shares are those at the coarser mesh's points, by the states' weights in the atoms' spheres.

#### Energy loss and films

A fast electron loses energy in proportion to −Im(1/ε), which peaks at a plasmon, where ε₁ passes through zero. A peak at which ε₁ stays far from zero comes from transitions between bands, and the main plasmon can lie above the range shown. Local fields, which are left out, move such peaks, and transitions above 30 eV count here only by their static part.

A free-standing film of thickness d passes the share |(1 − r²) e^(iδ) / (1 − r² e^(2iδ))|² of the light, with r = (√ε − 1)/(√ε + 1) and δ = 2π √ε d/λ. The table gives it in %, for the mean permittivity.

| Wavelength (nm) | 50 nm | 200 nm | 1000 nm |
| --- | --- | --- | --- |
| 193 | 0.2 | 0.0 | 0.0 |
| 248 | 1.7 | 0.0 | 0.0 |
| 355 | 6.3 | 0.0 | 0.0 |
| 405 | 30.6 | 2.8 | 0.0 |
| 486 | 33.2 | 15.6 | 0.2 |
| 589 | 35.2 | 92.4 | 41.6 |
| 656 | 37.9 | 61.2 | 96.0 |
| 1064 | 56.6 | 97.8 | 67.1 |
| 1550 | 72.3 | 52.7 | 41.9 |
| 2500 | 86.9 | 43.5 | 75.4 |

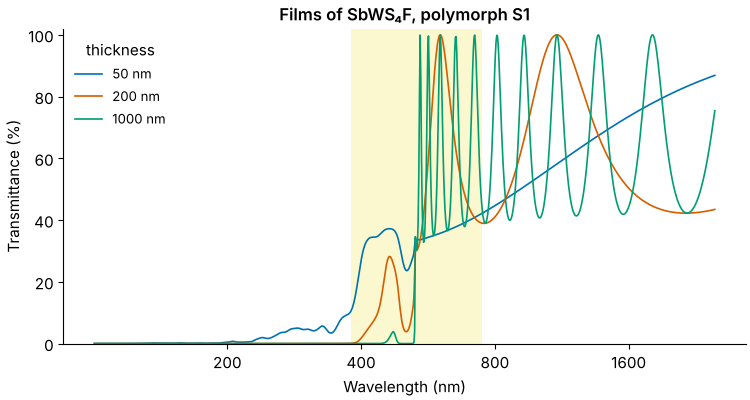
The transmittance of free-standing films of fine grains, with their interference fringes, moved up by 0.43 eV to HSE06's gap. Yellow marks the visible range.

#### Refractive index

Under the gap the principal indices are the roots of the tensor's eigenvalues, and the birefringence is the greatest less the least. The lattice's part, which lowers the index in the infrared, is left out.

| Wavelength (nm) | Least | Middle | Greatest | Mean | Birefringence |
| --- | --- | --- | --- | --- | --- |
| 589 | 2.602 | 3.206 | 3.279 | 3.029 | 0.676 |
| 656 | 2.555 | 3.073 | 3.142 | 2.924 | 0.587 |
| 1064 | 2.468 | 2.872 | 2.932 | 2.758 | 0.464 |
| 1550 | 2.445 | 2.825 | 2.882 | 2.717 | 0.437 |
| 2500 | 2.433 | 2.801 | 2.857 | 2.697 | 0.424 |
| 5000 | 2.428 | 2.790 | 2.846 | 2.688 | 0.418 |

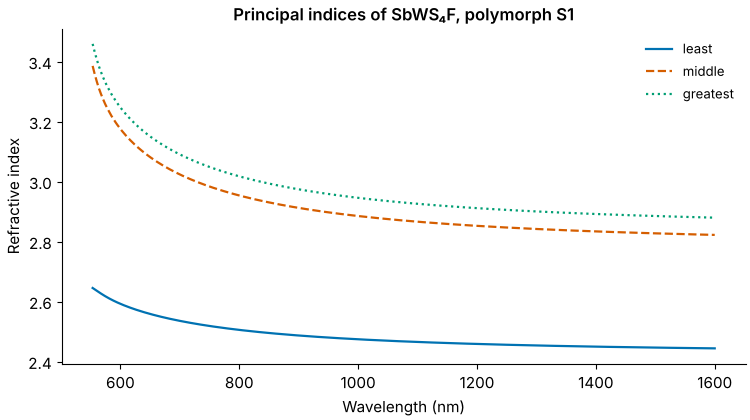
The three principal refractive indices where the crystal doesn't absorb by direct transitions, moved up by 0.43 eV to HSE06's gap. The lattice's part is left out.

Up to 1.76 eV the mean permittivity fits Sellmeier's form n² = 4.2119 + 3.0313 λ²/(λ² − 0.13285), with λ in µm, and misses by 9.9e-04 as a root mean square. From it come the group index, n − λ dn/dλ, and the dispersion of the group velocity, λ³/(2πc²) d²n/dλ². The lattice's part, which turns the dispersion negative in the infrared, is left out.

| Wavelength (nm) | Index | Group index | Dispersion (fs²/mm) |
| --- | --- | --- | --- |
| 1064 | 2.765 | 2.930 | 1080 |
| 1550 | 2.724 | 2.793 | 607 |
| 2500 | 2.704 | 2.728 | 339 |

#### Excitons

The band structure's run gave the edges' curvatures along x, y and z, as inverse masses in units of the free electron's: 0.546, 0.451, 0.441 for holes and 1.092, 0.420, 0.157 for electrons. Their means are 0.479 and 0.556, so the reduced mass is μ = 1/(0.479 + 0.556) = 0.966. With the electronic permittivity ε = 7.24, the hydrogen model binds an exciton by 13.606 eV × μ/ε² = 250 meV, at a radius of 0.529 Å × ε/μ = 4.0 Å. That radius is under 8 Å, the least at which the model is trusted here, so the number only says that the exciton is tightly bound.

#### As a solar absorber

A film of thickness d with a mirror behind it absorbs the share 1 − exp(−2αd) of each energy in the standard spectrum AM1.5G (ASTM G173, 1000 W/m²), which gives its short-circuit current J. Its dark current is taken as the emission of a perfect absorber with its gap of 2.3407 eV, without spin–orbit coupling, at 300 K: J₀ = 2πq (kT)³ (x² + 2x + 2) exp(−x)/(h³c²) = 1.09e-33 mA/cm², with q the electron's charge and x the gap over kT. So a weak edge lowers the current, and isn't allowed to raise the open-circuit voltage, V = kT ln(J/J₀ + 1)/q. The efficiency is the greatest power on the diode's curve, J × V × the fill factor, over the sunlight's. All the sunlight above the gap would give 8.3 mA/cm² and 15.7%, which is Shockley and Queisser's limit. Defects, reflection and transport are left out.

| Thickness (nm) | J (mA/cm²) | Share of the light above the gap (%) | V (V) | Fill factor | Efficiency (%) |
| --- | --- | --- | --- | --- | --- |
| 50 | 4.86 | 58 | 2.003 | 0.932 | 9.1 |
| 100 | 6.44 | 77 | 2.010 | 0.932 | 12.1 |
| 200 | 7.59 | 91 | 2.014 | 0.932 | 14.2 |
| 500 | 8.22 | 99 | 2.017 | 0.932 | 15.4 |
| 1000 | 8.31 | 100 | 2.017 | 0.932 | 15.6 |
| 2000 | 8.33 | 100 | 2.017 | 0.932 | 15.7 |
| 5000 | 8.34 | 100 | 2.017 | 0.932 | 15.7 |

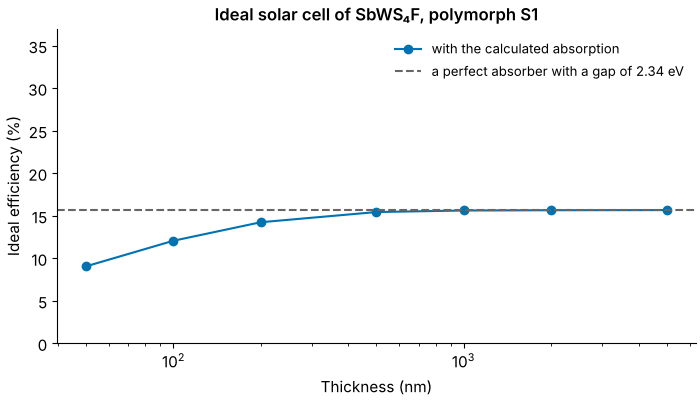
An ideal solar cell's efficiency against the film's thickness, with two passes of the light and a perfect absorber's dark current.

#### Error bars

Each value was found again from the coarser mesh's spectrum, and with the gap raised by its own error bar. Its error bar is the root of the sum of the two changes' squares. That covers the sampling of the Brillouin zone alone. The last column has each value with r²SCAN+rVV10's own gap, and so shows how much it hangs on the functional. Neither covers excitons, local fields or the lattice's motion.

|  | Finer mesh | Coarser mesh | Gap raised by its error bar | ± | With no shift |
| --- | --- | --- | --- | --- | --- |
| Mean electronic permittivity after the shift | 7.242 | 7.309 | 7.226 | 0.069 | 7.807 |
| Least principal permittivity | 5.885 | 5.861 | 5.875 | 0.027 | 6.240 |
| Greatest principal permittivity | 8.077 | 8.198 | 8.058 | 0.122 | 8.769 |
| Mean index at 589 nm | 3.0292 | 3.0888 | 3.0191 | 0.0604 | – |
| Birefringence at 589 nm without local fields | 0.6765 | 0.7888 | 0.6682 | 0.1126 | – |
| Energy at which absorption first reaches 1 per µm (eV) | 2.344 | 2.342 | 2.354 | 0.011 | 1.908 |
| Absorption 0.5 eV above the least direct gap (1/µm) | 8.37 | 9.00 | 8.40 | 0.64 | 7.02 |
| Absorption 1 eV above the least direct gap (1/µm) | 35.10 | 28.71 | 35.24 | 6.39 | 30.32 |
| Ideal solar efficiency of a 500 nm film (%) | 15.44 | 15.50 | 15.26 | 0.19 | 24.47 |
| Ideal solar efficiency of a 2 µm film (%) | 15.65 | 15.67 | 15.40 | 0.26 | 24.84 |
| Solar limit of a perfect absorber with the same gap (%) | 15.66 | 15.66 | 15.39 | 0.27 | 24.83 |
| Reflectance at 589 nm (%) | 25.22 | 25.90 | 25.10 | 0.69 | 24.80 |

The error bar of HSE06's gaps is the 0.0136 eV between its two meshes, and covers the mesh alone.

#### Limits

The shift rests on HSE06. Another hybrid can give another gap, which the error bars don't cover.

The exciton's radius is too small for the hydrogen model, so its binding is only a rough size.

Local fields differ between the axes, so they can change the birefringence by far more than its error bar here. A self-consistent response to a field includes them, and this spectrum doesn't.

Gaussians at a few k-points give the absorption just above the edge as separate bumps, and what they spill under the least direct gap is cut from ε₂ but kept in ε₁. So the onset and any thin film's efficiency are rough.

```

mean index at 589 nm: 3.038, not 3.029 (0.3% more)
local fields are still left out, and the other values, tables and pictures keep the first bands
wall time: 1288 s on 16 CPU cores (Intel(R) Xeon(R) Processor)
```

Further known sources of error: the limited number of empty bands.

## Carrier masses of SbWS4F (S1)

The bands are VASP's, in r²SCAN, with a Hubbard U where the polymorph has one.

The values are those of state S1, which stands for the polymorph.

### The bands

The cell, in Å, is the one relaxed in r²SCAN+rVV10, with 42 atoms. Tensors below are in its Cartesian frame, directions in square brackets are the nearest short multiples of its vectors, within 8°, and k-points are fractions of its reciprocal vectors.

```
    5.4683     0.0004     0.0005
   -0.0004     9.4581     0.0305
   -2.7261    -2.3737    17.8240
```

The density was found in r²SCAN without spin–orbit coupling, in VASP, with plane waves to 500 eV on a 5×3×2 mesh. rVV10, which serves the forces, is left out.

VASP printed these iterations, with the energy, its change and the residuals:

```
       N       E                     dE             d eps       ncg     rms          rms(c)
DAV:   1    -0.723413049306E+03   -0.72341E+03   -0.11912E+01 11610   0.169E+01    0.733E+01
DAV:   2    -0.723171402577E+03    0.24165E+00   -0.14187E+00 13280   0.942E+00    0.452E+01
DAV:   3    -0.723224357901E+03   -0.52955E-01   -0.59260E-01 13670   0.757E+00    0.156E+00
DAV:   4    -0.723189449730E+03    0.34908E-01   -0.16204E-01 13340   0.321E+00    0.102E+00
DAV:   5    -0.723186488169E+03    0.29616E-02   -0.62877E-02 13140   0.164E+00    0.611E-01
DAV:   6    -0.723186410797E+03    0.77372E-04   -0.11590E-02 12810   0.488E-01    0.396E-01
DAV:   7    -0.723186308961E+03    0.10184E-03   -0.14400E-03 10580   0.325E-01    0.177E-01
DAV:   8    -0.723186358232E+03   -0.49271E-04   -0.69989E-04  8490   0.159E-01    0.724E-02
DAV:   9    -0.723186352122E+03    0.61098E-05   -0.81612E-05  5440   0.193E-01
   1 F= -.72318635E+03 E0= -.72318635E+03  d E =-.302778E-11
```

Transport needs the bands' slopes within a few kT of each edge, which a uniform mesh smooths over where a valley is narrow. So the levels were found on an 8×6×4 mesh, and its spacing was then halved, up to three times, wherever a band bends sharply near an edge. That gave 126 distinct k-points, 100 of them on the uniform mesh. 16 valence and 17 conduction bands come within 1.2 eV of the edges, and BoltzTraP2 fitted each by a Fourier series that reaches 132 Å in real space. The density, the levels and the fit took 4930 s on 60 CPUs (Intel Xeon).

These are the levels in eV that VASP returned at those k-points, beginning with the nearest to either edge. V1 is the highest valence level and C1 the lowest conduction level.

| k | V3 | V2 | V1 | C1 | C2 | C3 |
| --- | --- | --- | --- | --- | --- | --- |
| (0, 0, 0.5) | 3.7664 | 3.7929 | 3.8692 | 5.7873 | 5.7948 | 5.7965 |
| (0, 0.083, 0.375) | 3.7389 | 3.7683 | 3.8633 | 5.7862 | 5.8290 | 5.8342 |
| (0, 0.083, 0.25) | 3.7395 | 3.7611 | 3.8575 | 5.7865 | 5.8295 | 5.8337 |
| (0, 0, 0.375) | 3.7665 | 3.7902 | 3.8660 | 5.7886 | 5.7947 | 5.7963 |
| (0, 0.083, 0.5) | 3.7387 | 3.7703 | 3.8634 | 5.7958 | 5.8288 | 5.8360 |
| (0, 0, 0.25) | 3.7670 | 3.7836 | 3.8585 | 5.7913 | 5.7943 | 5.8014 |
| (0, 0, 0) | 3.7678 | 3.7743 | 3.8480 | 5.7924 | 5.7945 | 5.8260 |
| (0, 0, 0.125) | 3.7675 | 3.7771 | 3.8511 | 5.7926 | 5.7947 | 5.8157 |
| (0.062, 0, 0.5) | 3.7213 | 3.7533 | 3.8580 | 5.8103 | 5.8543 | 5.8568 |
| (0, 0.083, −0.375) | 3.7389 | 3.7663 | 3.8578 | 5.8097 | 5.8293 | 5.8378 |
| (0, 0.167, 0.25) | 3.6681 | 3.7054 | 3.8454 | 5.7960 | 5.9133 | 5.9278 |
| (0.062, 0, 0.375) | 3.7215 | 3.7517 | 3.8564 | 5.8111 | 5.8547 | 5.8556 |
| (0, 0.083, 0.125) | 3.7402 | 3.7530 | 3.8496 | 5.7988 | 5.8290 | 5.8330 |
| (0.062, 0, −0.375) | 3.7217 | 3.7488 | 3.8536 | 5.8135 | 5.8539 | 5.8559 |
| (0.062, 0.083, 0.375) | 3.6946 | 3.7353 | 3.8528 | 5.8104 | 5.8843 | 5.8921 |
| (0.062, −0.083, 0.5) | 3.6949 | 3.7361 | 3.8528 | 5.8152 | 5.8834 | 5.8909 |
| (0.062, 0, 0.25) | 3.7220 | 3.7449 | 3.8499 | 5.8173 | 5.8543 | 5.8561 |
| (0, 0.083, −0.25) | 3.7395 | 3.7584 | 3.8498 | 5.8238 | 5.8292 | 5.8375 |
| (0.062, 0, −0.25) | 3.7224 | 3.7407 | 3.8460 | 5.8236 | 5.8539 | 5.8560 |
| (0, 0.167, 0.5) | 3.6656 | 3.7176 | 3.8455 | 5.8244 | 5.8912 | 5.9280 |
| (0.062, 0.083, −0.375) | 3.6963 | 3.7286 | 3.8449 | 5.8359 | 5.8830 | 5.8892 |
| (0.062, −0.083, −0.25) | 3.6944 | 3.7244 | 3.8448 | 5.8112 | 5.8866 | 5.8905 |
| (0, 0.083, 0) | 3.7407 | 3.7488 | 3.8441 | 5.8187 | 5.8288 | 5.8336 |
| (0, 0.083, −0.125) | 3.7402 | 3.7512 | 3.8441 | 5.8291 | 5.8307 | 5.8363 |
| (0.062, 0, 0.125) | 3.7228 | 3.7367 | 3.8424 | 5.8309 | 5.8533 | 5.8568 |
| (0.062, 0.083, 0.125) | 3.6947 | 3.7199 | 3.8410 | 5.8172 | 5.8867 | 5.8908 |
| (0.062, −0.083, 0.25) | 3.6969 | 3.7237 | 3.8410 | 5.8435 | 5.8831 | 5.8892 |
| (0.062, 0, −0.125) | 3.7233 | 3.7335 | 3.8396 | 5.8388 | 5.8533 | 5.8571 |
| (0.062, 0, 0) | 3.7237 | 3.7317 | 3.8381 | 5.8441 | 5.8532 | 5.8579 |
| (0.062, 0.083, −0.125) | 3.6974 | 3.7122 | 3.8333 | 5.8538 | 5.8838 | 5.8879 |
| (0.062, −0.083, 0) | 3.6967 | 3.7115 | 3.8332 | 5.8460 | 5.8858 | 5.8890 |
| (0, 0.167, 0) | 3.6693 | 3.6836 | 3.8316 | 5.8211 | 5.9215 | 5.9274 |
| (0, 0.167, −0.25) | 3.6654 | 3.6988 | 3.8315 | 5.8628 | 5.8883 | 5.9284 |
| (0.125, 0, 0.5) | 3.6110 | 3.6675 | 3.8235 | 5.8721 | 5.9487 | 6.0095 |
| (0.125, 0, 0.25) | 3.6123 | 3.6588 | 3.8188 | 5.8766 | 5.9558 | 6.0098 |
| (0.125, 0, −0.25) | 3.6149 | 3.6450 | 3.8122 | 5.8886 | 5.9570 | 6.0103 |
| (0.125, 0, 0) | 3.6193 | 3.6321 | 3.8076 | 5.9034 | 5.9493 | 6.0091 |
| (0.125, 0.167, 0.25) | 3.5427 | 3.6552 | 3.8004 | 5.8809 | 5.9899 | 6.1045 |
| (0.125, −0.167, 0.5) | 3.5453 | 3.6591 | 3.7997 | 5.8905 | 5.9786 | 6.1051 |
| (0.5, 0.5, 0) | 3.5313 | 3.7611 | 3.7628 | 5.8563 | 5.8695 | 5.9721 |
| (0.5, 0.5, 0.5) | 3.5314 | 3.7597 | 3.7642 | 5.8570 | 5.8681 | 5.9719 |
| (0.125, −0.167, −0.25) | 3.5469 | 3.6413 | 3.7964 | 5.8818 | 6.0015 | 6.1035 |
| (0.125, 0.167, 0.5) | 3.5516 | 3.6541 | 3.7950 | 5.9063 | 5.9717 | 6.1053 |
| (0.5, 0.5, 0.25) | 3.5312 | 3.7605 | 3.7634 | 5.8607 | 5.8643 | 5.9725 |
| (0.125, 0.167, 0) | 3.5573 | 3.6257 | 3.7907 | 5.8933 | 6.0018 | 6.1025 |
| (0.125, −0.167, 0.25) | 3.5604 | 3.6388 | 3.7888 | 5.9242 | 5.9671 | 6.1042 |
| (0, 0.333, 0) | 3.5722 | 3.6029 | 3.7697 | 5.8665 | 6.0218 | 6.1868 |
| (0.125, −0.167, 0) | 3.5689 | 3.6140 | 3.7860 | 5.9137 | 5.9865 | 6.1029 |
| (0.125, 0.167, −0.25) | 3.5680 | 3.6224 | 3.7853 | 5.9314 | 5.9670 | 6.1029 |
| (0, 0.333, 0.25) | 3.5600 | 3.6416 | 3.7767 | 5.8721 | 5.9793 | 6.2000 |
| (0, 0.333, 0.5) | 3.5380 | 3.6627 | 3.7632 | 5.9176 | 5.9591 | 6.1987 |
| (0, 0.333, −0.25) | 3.5333 | 3.6377 | 3.7567 | 5.9024 | 6.0087 | 6.1876 |
| (0.5, 0.333, 0.25) | 3.5458 | 3.7347 | 3.7393 | 5.9047 | 5.9263 | 6.0114 |
| (0.5, 0.333, −0.25) | 3.5458 | 3.7338 | 3.7402 | 5.9051 | 5.9257 | 6.0114 |
| (0.5, 0.333, 0) | 3.5458 | 3.7341 | 3.7398 | 5.9080 | 5.9232 | 6.0100 |
| (0.5, 0.333, 0.5) | 3.5458 | 3.7341 | 3.7399 | 5.9080 | 5.9229 | 6.0099 |
| (0, 0.5, 0) | 3.5421 | 3.6445 | 3.6705 | 5.9116 | 6.0572 | 6.3082 |
| (0.375, 0.5, −0.25) | 3.5081 | 3.6994 | 3.7376 | 5.9444 | 5.9744 | 6.0590 |
| (0.375, 0.5, 0) | 3.5127 | 3.6990 | 3.7373 | 5.9452 | 5.9749 | 6.0597 |
| (0.375, 0.5, 0.5) | 3.5178 | 3.6983 | 3.7372 | 5.9487 | 5.9730 | 6.0614 |
| (0.375, 0.5, 0.25) | 3.5207 | 3.6979 | 3.7370 | 5.9547 | 5.9682 | 6.0632 |
| (0.125, −0.333, −0.25) | 3.5557 | 3.6329 | 3.7306 | 5.9292 | 6.0474 | 6.2328 |
| (0.125, 0.333, 0) | 3.5556 | 3.6194 | 3.7300 | 5.9302 | 6.0578 | 6.2240 |
| (0.375, 0.333, 0) | 3.5202 | 3.6681 | 3.7288 | 5.9729 | 6.0275 | 6.0914 |
| (0.375, 0.333, −0.25) | 3.5190 | 3.6696 | 3.7280 | 5.9793 | 6.0224 | 6.0828 |
| (0.375, −0.333, −0.25) | 3.5175 | 3.6699 | 3.7277 | 5.9743 | 6.0263 | 6.0859 |
| (0.375, −0.333, 0.5) | 3.5223 | 3.6714 | 3.7258 | 5.9738 | 6.0282 | 6.0955 |
| (0.125, 0.333, 0.25) | 3.5498 | 3.6501 | 3.7256 | 5.9369 | 6.0350 | 6.2409 |
| (0.375, 0.333, 0.25) | 3.5252 | 3.6719 | 3.7252 | 5.9767 | 6.0263 | 6.0976 |
| (0, 0.5, 0.25) | 3.5777 | 3.6242 | 3.6718 | 5.9288 | 6.0603 | 6.2870 |
| (0.375, −0.333, 0) | 3.5206 | 3.6736 | 3.7246 | 5.9872 | 6.0151 | 6.0837 |
| (0.125, −0.333, 0) | 3.5488 | 3.6161 | 3.7245 | 5.9415 | 6.0566 | 6.2243 |
| (0.375, 0.333, 0.5) | 3.5241 | 3.6735 | 3.7243 | 5.9925 | 6.0093 | 6.0880 |
| (0.375, −0.333, 0.25) | 3.5249 | 3.6754 | 3.7224 | 5.9850 | 6.0177 | 6.0937 |
| (0.125, 0.333, −0.25) | 3.5373 | 3.6285 | 3.7170 | 5.9588 | 6.0392 | 6.2377 |
| (0.125, −0.333, 0.5) | 3.5446 | 3.6596 | 3.7158 | 5.9516 | 6.0256 | 6.2484 |
| (0.125, −0.333, 0.25) | 3.5345 | 3.6449 | 3.7101 | 5.9755 | 6.0179 | 6.2534 |
| (0.125, 0.333, 0.5) | 3.5376 | 3.6595 | 3.7087 | 5.9704 | 6.0147 | 6.2558 |
| (0, 0.5, 0.5) | 3.5684 | 3.6225 | 3.6681 | 5.9482 | 6.0631 | 6.2732 |
| (0.375, 0.167, −0.25) | 3.5302 | 3.6209 | 3.6986 | 6.0370 | 6.0782 | 6.1669 |
| (0.375, 0.167, 0) | 3.5353 | 3.6219 | 3.6973 | 6.0273 | 6.1083 | 6.1681 |
| (0.375, −0.167, −0.25) | 3.5330 | 3.6220 | 3.6973 | 6.0282 | 6.0964 | 6.1669 |
| (0.375, −0.167, 0) | 3.5262 | 3.6251 | 3.6968 | 6.0465 | 6.0665 | 6.1703 |
| (0.25, 0.333, 0) | 3.5463 | 3.5841 | 3.6961 | 6.0229 | 6.1724 | 6.2337 |
| (0.375, 0.167, 0.5) | 3.5260 | 3.6269 | 3.6960 | 6.0444 | 6.0742 | 6.1745 |
| (0.25, −0.333, −0.25) | 3.5463 | 3.5854 | 3.6949 | 6.0229 | 6.1731 | 6.2339 |
| (0.375, 0.167, 0.25) | 3.5315 | 3.6283 | 3.6944 | 6.0335 | 6.1054 | 6.1748 |
| (0.375, −0.167, 0.5) | 3.5341 | 3.6272 | 3.6943 | 6.0291 | 6.1127 | 6.1709 |
| (0.375, −0.167, 0.25) | 3.5277 | 3.6305 | 3.6935 | 6.0383 | 6.0909 | 6.1773 |
| (0.25, 0.5, −0.25) | 3.4659 | 3.6289 | 3.6929 | 6.0203 | 6.1564 | 6.2414 |
| (0.25, 0.333, −0.25) | 3.5257 | 3.5906 | 3.6928 | 6.0527 | 6.1253 | 6.2235 |
| (0.25, 0.5, 0) | 3.4660 | 3.6289 | 3.6928 | 6.0206 | 6.1561 | 6.2409 |
| (0.5, 0.167, 0) | 3.5759 | 3.6815 | 3.6928 | 5.9973 | 6.0298 | 6.1004 |
| (0.5, 0.167, 0.5) | 3.5766 | 3.6827 | 3.6917 | 5.9967 | 6.0305 | 6.1004 |
| (0.25, −0.333, 0) | 3.5260 | 3.5918 | 3.6915 | 6.0528 | 6.1255 | 6.2235 |
| (0.25, 0.333, 0.25) | 3.5460 | 3.5908 | 3.6913 | 6.0170 | 6.1798 | 6.2386 |
| (0.5, 0.167, −0.25) | 3.5760 | 3.6833 | 3.6911 | 5.9980 | 6.0292 | 6.1011 |
| (0.25, 0.5, 0.25) | 3.4501 | 3.6305 | 3.6902 | 6.0420 | 6.1125 | 6.2459 |
| (0.25, 0.5, 0.5) | 3.4498 | 3.6304 | 3.6902 | 6.0415 | 6.1127 | 6.2461 |
| (0.25, −0.333, 0.5) | 3.5458 | 3.5922 | 3.6900 | 6.0169 | 6.1808 | 6.2380 |
| (0.5, 0.167, 0.25) | 3.5758 | 3.6848 | 3.6896 | 5.9973 | 6.0293 | 6.1014 |
| (0.125, 0.5, 0) | 3.5133 | 3.6178 | 3.6755 | 5.9644 | 6.0971 | 6.2915 |
| (0.25, 0.167, 0) | 3.5372 | 3.6061 | 3.6877 | 6.0419 | 6.1448 | 6.2418 |
| (0.25, 0.333, 0.5) | 3.5252 | 3.5969 | 3.6876 | 6.0454 | 6.1288 | 6.2296 |
| (0.25, −0.167, −0.25) | 3.5386 | 3.6057 | 3.6867 | 6.0415 | 6.1457 | 6.2416 |
| (0.25, −0.333, 0.25) | 3.5252 | 3.5982 | 3.6861 | 6.0454 | 6.1294 | 6.2299 |
| (0.25, 0, 0) | 3.5497 | 3.5979 | 3.6858 | 6.0537 | 6.1101 | 6.2526 |
| (0.25, 0, −0.25) | 3.5501 | 3.5974 | 3.6858 | 6.0535 | 6.1106 | 6.2525 |
| (0.25, 0.167, −0.25) | 3.5406 | 3.6000 | 3.6835 | 6.0725 | 6.1009 | 6.2384 |
| (0.125, 0.5, −0.25) | 3.5257 | 3.6131 | 3.6748 | 5.9712 | 6.0926 | 6.2802 |
| (0.25, 0.167, 0.25) | 3.5423 | 3.6218 | 3.6824 | 6.0266 | 6.1702 | 6.2470 |
| (0.25, −0.167, 0) | 3.5418 | 3.6001 | 3.6824 | 6.0721 | 6.1019 | 6.2392 |
| (0.25, −0.167, 0.5) | 3.5437 | 3.6215 | 3.6812 | 6.0265 | 6.1711 | 6.2468 |
| (0.25, 0, 0.25) | 3.5471 | 3.6307 | 3.6787 | 6.0310 | 6.1493 | 6.2499 |
| (0.25, 0, 0.5) | 3.5472 | 3.6304 | 3.6787 | 6.0310 | 6.1494 | 6.2501 |
| (0.25, 0.167, 0.5) | 3.5457 | 3.6170 | 3.6774 | 6.0384 | 6.1465 | 6.2443 |
| (0.25, −0.167, 0.25) | 3.5470 | 3.6172 | 3.6760 | 6.0383 | 6.1468 | 6.2446 |
| (0.375, 0, −0.25) | 3.5490 | 3.5983 | 3.6760 | 6.0454 | 6.0902 | 6.2196 |
| (0.375, 0, 0) | 3.5504 | 3.6007 | 3.6752 | 6.0491 | 6.0917 | 6.2268 |
| (0.5, 0, 0) | 3.5863 | 3.6560 | 3.6743 | 6.0288 | 6.0496 | 6.1738 |
| (0.125, 0.5, 0.25) | 3.5298 | 3.6090 | 3.6735 | 5.9847 | 6.0805 | 6.2779 |
| (0.375, 0, 0.5) | 3.5519 | 3.6051 | 3.6735 | 6.0538 | 6.0951 | 6.2364 |
| (0.375, 0, 0.25) | 3.5528 | 3.6080 | 3.6724 | 6.0597 | 6.0951 | 6.2423 |
| (0.5, 0, 0.5) | 3.5882 | 3.6585 | 3.6721 | 6.0272 | 6.0507 | 6.1738 |
| (0.125, 0.5, 0.5) | 3.5205 | 3.6089 | 3.6720 | 5.9975 | 6.0676 | 6.2828 |
| (0.5, 0, 0.25) | 3.5834 | 3.6642 | 3.6674 | 6.0372 | 6.0409 | 6.1699 |

BoltzTraP2 returned 3.8691 eV for the valence band's top and 5.7845 eV for the conduction band's bottom. Their difference is a gap of 1.915 eV, against 1.907 eV in the run that relaxed the cell, which had rVV10 and other settings. A semilocal gap is too narrow, and a hybrid functional widens it by mixing in exact exchange. In separate runs in our DFT code, the dielectric-dependent hybrid of r²SCAN made this state's gap 0.625 eV wider than r²SCAN did, so for transport the two sides were moved that much further apart. That matters only for carriers that heat excites across it, and leaves the masses as they are.

A series can swing between its points, so 24 further k-points beside the edges were calculated and kept out of the fit:

| k | V1 calculated | V1 fitted | C1 calculated | C1 fitted |
| --- | --- | --- | --- | --- |
| (0.004, −0.012, −0.011) | 3.8479 | 3.8479 | 5.7938 | 5.7935 |
| (−0.02, −0.009, 0.028) | 3.8470 | 3.8469 | 5.7993 | 5.8011 |
| (−0.012, 0.032, −0.071) | 3.8475 | 3.8475 | 5.8005 | 5.8036 |
| (−0.051, 0.059, 0.057) | 3.8399 | 3.8397 | 5.8307 | 5.8298 |
| (0.004, −0.012, 0.239) | 3.8572 | 3.8572 | 5.7931 | 5.7943 |
| (−0.02, −0.009, 0.278) | 3.8582 | 3.8581 | 5.7968 | 5.7961 |
| (−0.012, 0.032, 0.179) | 3.8539 | 3.8540 | 5.7971 | 5.7914 |
| (−0.051, 0.059, 0.307) | 3.8536 | 3.8533 | 5.8015 | 5.8009 |
| (0.004, −0.012, 0.489) | 3.8690 | 3.8690 | 5.7877 | 5.7877 |
| (−0.02, −0.009, −0.472) | 3.8680 | 3.8678 | 5.7898 | 5.7896 |
| (−0.012, 0.032, 0.429) | 3.8674 | 3.8674 | 5.7871 | 5.7871 |
| (−0.051, 0.059, −0.443) | 3.8582 | 3.8578 | 5.8092 | 5.8091 |
| (0.004, 0.155, −0.011) | 3.8336 | 3.8333 | 5.8218 | 5.8235 |
| (−0.02, 0.158, 0.028) | 3.8331 | 3.8331 | 5.8190 | 5.8198 |
| (−0.012, 0.199, −0.071) | 3.8208 | 3.8220 | 5.8408 | 5.8421 |
| (−0.051, 0.226, 0.057) | 3.8105 | 3.8125 | 5.8399 | 5.8393 |
| (0.004, 0.155, 0.239) | 3.8474 | 3.8472 | 5.7934 | 5.7936 |
| (−0.02, 0.158, 0.278) | 3.8469 | 3.8469 | 5.7964 | 5.7966 |
| (−0.012, 0.199, 0.179) | 3.8334 | 3.8351 | 5.8063 | 5.8048 |
| (−0.051, 0.226, 0.307) | 3.8212 | 3.8223 | 5.8315 | 5.8324 |
| (0.004, 0.155, 0.489) | 3.8492 | 3.8490 | 5.8177 | 5.8174 |
| (−0.02, 0.158, −0.472) | 3.8460 | 3.8459 | 5.8260 | 5.8262 |
| (−0.012, 0.199, 0.429) | 3.8376 | 3.8384 | 5.8255 | 5.8272 |
| (−0.051, 0.226, −0.443) | 3.8143 | 3.8135 | 5.8735 | 5.8738 |

Over all the bands, weighted by how near each level is to its edge, the root mean square miss is 2.2 meV. The series overshoots the calculated edges by 2 meV at most.

### Valleys and band edges

A valley is a minimum of a band's distance from the gap. Minima with a barrier of under 15 meV between them count as one valley, which is placed at a point of symmetry if it holds one, and its depth is that of its lowest point. These lie within 0.3 eV of their edge. Copies are those that symmetry makes, less any that are joined in that way, and more copies or bands hold more carriers at the same energy.

| Carriers | k | Depth (eV) | Copies | Bands |
| --- | --- | --- | --- | --- |
| holes | (0, 0, 0.5) | 0.000 | 1 | 1 |
| holes | (0, 0, 0.5) | 0.076 | 1 | 1 |
| holes | (0, 0, 0) | 0.101 | 1 | 1 |
| holes | (0.5, 0.5, 0.5) | 0.105 | 1 | 1 |
| holes | (0.5, 0.5, 0) | 0.108 | 1 | 1 |
| holes | (0.5, 0, 0.5) | 0.281 | 1 | 1 |
| holes | (0, 0.5, 0.5) | 0.290 | 1 | 1 |
| holes | (0.5, 0, 0) | 0.296 | 1 | 1 |
| electrons | (0, 0, 0.5) | 0.000 | 1 | 2 |
| electrons | (0, 0, 0) | 0.010 | 1 | 1 |
| electrons | (0.5, 0.5, 0) | 0.072 | 1 | 1 |
| electrons | (0, 0, 0.5) | 0.073 | 1 | 1 |
| electrons | (0.5, 0.5, 0.5) | 0.080 | 1 | 1 |
| electrons | (0.5, 0.5, 0.5) | 0.187 | 1 | 1 |
| electrons | (0.5, 0.5, 0) | 0.214 | 1 | 1 |

The highest valence band is 0.20 eV wide among the calculated points, and the lowest conduction band 0.29 eV.

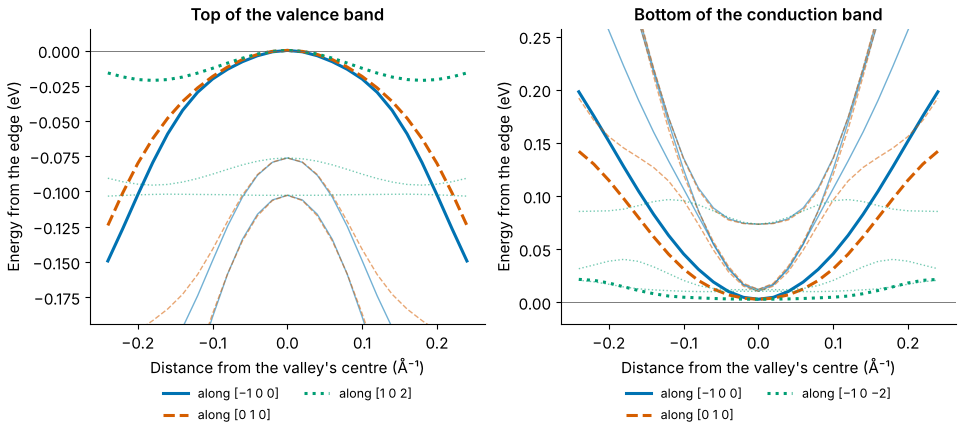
The interpolated bands of SbWS4F (S1) near each edge, in r²SCAN, along the three principal axes of that side's conductivity. Thick lines are the band at the edge, and thin ones any of the next three that come into view. The two panels have their own scales.

The band at the holes' edge, in eV from that edge, through k = (0, 0, 0.5):

| Distance (Å⁻¹) | Along [−1 0 0] | Along [0 1 0] | Along [1 0 2] |
| --- | --- | --- | --- |
| −0.24 | −0.1493 | −0.1241 | −0.0159 |
| −0.22 | −0.1263 | −0.1009 | −0.0187 |
| −0.20 | −0.1024 | −0.0801 | −0.0206 |
| −0.18 | −0.0795 | −0.0625 | −0.0212 |
| −0.16 | −0.0591 | −0.0480 | −0.0206 |
| −0.14 | −0.0424 | −0.0361 | −0.0188 |
| −0.12 | −0.0296 | −0.0265 | −0.0160 |
| −0.10 | −0.0202 | −0.0184 | −0.0126 |
| −0.08 | −0.0133 | −0.0117 | −0.0089 |
| −0.06 | −0.0079 | −0.0064 | −0.0054 |
| −0.04 | −0.0037 | −0.0028 | −0.0025 |
| −0.02 | −0.0009 | −0.0006 | −0.0006 |
| 0.00 | 0.0001 | 0.0001 | 0.0001 |
| 0.02 | −0.0009 | −0.0006 | −0.0006 |
| 0.04 | −0.0037 | −0.0028 | −0.0025 |
| 0.06 | −0.0079 | −0.0064 | −0.0054 |
| 0.08 | −0.0133 | −0.0117 | −0.0089 |
| 0.10 | −0.0202 | −0.0184 | −0.0126 |
| 0.12 | −0.0296 | −0.0265 | −0.0160 |
| 0.14 | −0.0424 | −0.0361 | −0.0188 |
| 0.16 | −0.0591 | −0.0480 | −0.0206 |
| 0.18 | −0.0795 | −0.0625 | −0.0212 |
| 0.20 | −0.1024 | −0.0801 | −0.0206 |
| 0.22 | −0.1263 | −0.1009 | −0.0187 |
| 0.24 | −0.1493 | −0.1241 | −0.0159 |

Its rise is its mean move away from the gap at ±0.04 Å⁻¹, and a parabola has m/mₑ = 3.81 eV Å² × k² over that rise. These masses are the fitted series' at this one point, and the next section's average over all the warm carriers.

| Along | Rise (meV) | Mass (mₑ) |
| --- | --- | --- |
| [−1 0 0] | 3.80 | 1.6 |
| [0 1 0] | 2.90 | 2.1 |
| [1 0 2] | 2.60 | 2.3 |

The band at the electrons' edge, in eV from that edge, through k = (0, 0, 0.5):

| Distance (Å⁻¹) | Along [−1 0 0] | Along [0 1 0] | Along [−1 0 −2] |
| --- | --- | --- | --- |
| −0.24 | 0.1980 | 0.1420 | 0.0215 |
| −0.22 | 0.1753 | 0.1300 | 0.0206 |
| −0.20 | 0.1516 | 0.1148 | 0.0181 |
| −0.18 | 0.1276 | 0.0975 | 0.0145 |
| −0.16 | 0.1044 | 0.0795 | 0.0110 |
| −0.14 | 0.0827 | 0.0616 | 0.0080 |
| −0.12 | 0.0629 | 0.0452 | 0.0058 |
| −0.10 | 0.0455 | 0.0313 | 0.0047 |
| −0.08 | 0.0309 | 0.0204 | 0.0041 |
| −0.06 | 0.0190 | 0.0124 | 0.0035 |
| −0.04 | 0.0101 | 0.0069 | 0.0031 |
| −0.02 | 0.0046 | 0.0038 | 0.0029 |
| 0.00 | 0.0028 | 0.0028 | 0.0028 |
| 0.02 | 0.0046 | 0.0038 | 0.0029 |
| 0.04 | 0.0101 | 0.0069 | 0.0031 |
| 0.06 | 0.0190 | 0.0124 | 0.0035 |
| 0.08 | 0.0309 | 0.0204 | 0.0041 |
| 0.10 | 0.0455 | 0.0313 | 0.0047 |
| 0.12 | 0.0629 | 0.0452 | 0.0058 |
| 0.14 | 0.0827 | 0.0616 | 0.0080 |
| 0.16 | 0.1044 | 0.0795 | 0.0110 |
| 0.18 | 0.1276 | 0.0975 | 0.0145 |
| 0.20 | 0.1516 | 0.1148 | 0.0181 |
| 0.22 | 0.1753 | 0.1300 | 0.0206 |
| 0.24 | 0.1980 | 0.1420 | 0.0215 |

Its rises and masses are found in the same way. A rise that is smaller than the fit's miss gives only a rough mass.

| Along | Rise (meV) | Mass (mₑ) |
| --- | --- | --- |
| [−1 0 0] | 7.30 | 0.84 |
| [0 1 0] | 4.10 | 1.5 |
| [−1 0 −2] | 0.30 | 20 |

### Effective masses

The mass that counts for conduction averages over every valley and band that the carriers occupy. With one time τ between collisions, σ = ne²τ/m, so the calculated σ/τ and n give the tensor 1/m without any knowledge of τ.

For holes at 300 K, BoltzTraP2 returned these densities and conductivities, with σ/τ in 10¹⁶ S/(m s):

| Fermi level into the band (eV) | Holes per cm³ | xx | xy | xz | yy | yz | zz |
| --- | --- | --- | --- | --- | --- | --- | --- |
| −0.230 | 1.23×10¹⁶ | 0.0210 | 0.0000 | 0.0000 | 0.0176 | 0.0008 | 0.0025 |
| −0.210 | 2.67×10¹⁶ | 0.0455 | 0.0000 | 0.0000 | 0.0381 | 0.0018 | 0.0054 |
| −0.190 | 5.79×10¹⁶ | 0.0986 | −0.0001 | 0.0000 | 0.0825 | 0.0039 | 0.0118 |
| −0.170 | 1.25×10¹⁷ | 0.2137 | −0.0002 | 0.0000 | 0.1789 | 0.0085 | 0.0256 |
| −0.150 | 2.72×10¹⁷ | 0.4631 | −0.0004 | 0.0001 | 0.3875 | 0.0184 | 0.0553 |
| −0.130 | 5.88×10¹⁷ | 1.0026 | −0.0009 | 0.0002 | 0.8390 | 0.0397 | 0.1197 |
| −0.110 | 1.27×10¹⁸ | 2.1677 | −0.0018 | 0.0004 | 1.8141 | 0.0856 | 0.2579 |
| −0.090 | 2.74×10¹⁸ | 4.6735 | −0.0040 | 0.0009 | 3.9114 | 0.1836 | 0.5521 |
| −0.070 | 5.87×10¹⁸ | 10.0140 | −0.0086 | 0.0019 | 8.3823 | 0.3890 | 1.1658 |
| −0.050 | 1.24×10¹⁹ | 21.1888 | −0.0183 | 0.0040 | 17.7422 | 0.8034 | 2.3923 |
| −0.030 | 2.55×10¹⁹ | 43.7506 | −0.0384 | 0.0083 | 36.6616 | 1.5812 | 4.6475 |
| −0.010 | 5.01×10¹⁹ | 86.5260 | −0.0787 | 0.0165 | 72.6287 | 2.8624 | 8.2175 |
| +0.010 | 9.21×10¹⁹ | 160.3000 | −0.1563 | 0.0306 | 135.0600 | 4.5847 | 12.6922 |

Between those rows, the 1.0×10¹⁷ holes per cm³ of a net doping of 10¹⁷ have this σ/τ, in the same unit:

```
    0.1704    -0.0001     0.0000
   -0.0001     0.1426     0.0068
    0.0000     0.0068     0.0204
```

Dividing by ne²/mₑ = 0.2818, also in that unit, gives 1/m in 1/mₑ:

```
    0.605    -0.001     0.000
   -0.001     0.506     0.024
    0.000     0.024     0.072
```

Its principal masses are 1.7 along [1 0 0], 2.0 along [0 1 0] and 14 along [1 0 2]. The conductivity mass of grains side by side is their harmonic mean, 2.54 mₑ. The Fermi level lies 0.176 eV from the edge, inside the gap, where one parabolic band of free electrons would hold 2.79×10¹⁶ per cm³. The density-of-states mass is therefore (1.00×10¹⁷/2.79×10¹⁶)^(2/3) = 2.34 mₑ.

With four different tenths of the k-points left out of the fit, though never the two at the edges, the conductivity mass is 2.545, 2.532, 2.513 and 2.504. Its largest change, 0.032 mₑ, is taken as the error from the sampling.

For electrons at 300 K, BoltzTraP2 returned these densities and conductivities, with σ/τ in 10¹⁶ S/(m s):

| Fermi level into the band (eV) | Electrons per cm³ | xx | xy | xz | yy | yz | zz |
| --- | --- | --- | --- | --- | --- | --- | --- |
| −0.230 | 1.17×10¹⁶ | 0.0524 | 0.0000 | 0.0000 | 0.0405 | 0.0038 | 0.0084 |
| −0.210 | 2.55×10¹⁶ | 0.1136 | 0.0000 | −0.0001 | 0.0879 | 0.0082 | 0.0182 |
| −0.190 | 5.52×10¹⁶ | 0.2464 | 0.0001 | −0.0001 | 0.1905 | 0.0178 | 0.0394 |
| −0.170 | 1.20×10¹⁷ | 0.5340 | 0.0001 | −0.0003 | 0.4130 | 0.0385 | 0.0854 |
| −0.150 | 2.59×10¹⁷ | 1.1570 | 0.0003 | −0.0007 | 0.8947 | 0.0834 | 0.1849 |
| −0.130 | 5.61×10¹⁷ | 2.5049 | 0.0007 | −0.0015 | 1.9371 | 0.1805 | 0.4001 |
| −0.110 | 1.21×10¹⁸ | 5.4150 | 0.0015 | −0.0033 | 4.1879 | 0.3897 | 0.8641 |
| −0.090 | 2.61×10¹⁸ | 11.6695 | 0.0032 | −0.0072 | 9.0260 | 0.8378 | 1.8581 |
| −0.070 | 5.60×10¹⁸ | 24.9831 | 0.0069 | −0.0156 | 19.3276 | 1.7843 | 3.9596 |
| −0.050 | 1.18×10¹⁹ | 52.7672 | 0.0148 | −0.0343 | 40.8383 | 3.7283 | 8.2831 |
| −0.030 | 2.45×10¹⁹ | 108.5590 | 0.0305 | −0.0750 | 84.0715 | 7.5047 | 16.7172 |
| −0.010 | 4.84×10¹⁹ | 213.2670 | 0.0583 | −0.1596 | 165.2720 | 14.1417 | 31.6885 |
| +0.010 | 8.99×10¹⁹ | 390.9630 | 0.0926 | −0.3129 | 302.9350 | 24.0954 | 54.6898 |

Between those rows, the 1.0×10¹⁷ electrons per cm³ of a net doping of 10¹⁷ have this σ/τ, in the same unit:

```
    0.4466     0.0001    -0.0003
    0.0001     0.3454     0.0322
   -0.0003     0.0322     0.0714
```

Dividing by ne²/mₑ = 0.2818, also in that unit, gives 1/m in 1/mₑ:

```
    1.585     0.000    -0.001
    0.000     1.226     0.114
   -0.001     0.114     0.253
```

Its principal masses are 0.63 along [1 0 0], 0.81 along [0 1 0] and 4.2 along [1 0 2]. The conductivity mass of grains side by side is their harmonic mean, 0.979 mₑ. The Fermi level lies 0.175 eV from the edge, inside the gap, where one parabolic band of free electrons would hold 2.88×10¹⁶ per cm³. The density-of-states mass is therefore (1.00×10¹⁷/2.88×10¹⁶)^(2/3) = 2.29 mₑ.

With four different tenths of the k-points left out of the fit, though never the two at the edges, the conductivity mass is 0.9779, 0.9834, 0.9779 and 0.9821. Its largest change, 0.0042 mₑ, is taken as the error from the sampling. BoltzTraP2's four fits and sums, for both carriers, took 17 s on 4 CPUs (Intel Xeon).

Hotter carriers reach further from the edge, where a band is no longer a parabola and other valleys begin:

| Carriers | T (K) | Lightest | Middle | Heaviest | Conductivity mass | Density-of-states mass |
| --- | --- | --- | --- | --- | --- | --- |
| holes | 300 | 1.65 | 1.97 | 14.1 | 2.54 | 2.34 |
| holes | 600 | 2.10 | 2.46 | over 30 | 3.29 | 2.65 |
| holes | 900 | 2.94 | 3.48 | over 30 | 4.64 | 2.93 |
| electrons | 300 | 0.631 | 0.807 | 4.16 | 0.979 | 2.29 |
| electrons | 600 | 0.799 | 1.07 | 8.01 | 1.30 | 2.56 |
| electrons | 900 | 1.02 | 1.40 | 12.8 | 1.69 | 2.77 |

### The undoped crystal

A band holds carriers as N = 2(m kT/2πħ²)^(3/2) levels at its edge would, with m the density-of-states mass above. Heat then excites nᵢ = √(N_c N_v) exp(−E_g/2kT) of each kind. The gap is 1.915 + 0.625 = 2.540 eV, with the correction from the dielectric-dependent hybrid of r²SCAN, and is kept at its value for atoms at rest. Hybrids differ in how much exact exchange they mix in, and so in the gap. In the calculation of this polymorph's optics, HSE06 widens it by 2.341 − 1.908 = 0.433 eV. That would multiply nᵢ at 300 K by exp((0.625 − 0.433) eV/2kT), which is about 41, and shows how uncertain nᵢ is.

| T (K) | N_c (per cm³) | N_v (per cm³) | E_g/2kT | nᵢ (per cm³) | Fermi level above the valence top (eV) |
| --- | --- | --- | --- | --- | --- |
| 300 | 8.71×10¹⁹ | 9.00×10¹⁹ | 49.13 | 0.0406 | 1.271 |
| 600 | 2.91×10²⁰ | 3.05×10²⁰ | 24.57 | 6.39×10⁹ | 1.271 |
| 900 | 6.03×10²⁰ | 6.55×10²⁰ | 16.38 | 4.85×10¹³ | 1.273 |

### The Hall effect

With one kind of carrier alone, a Hall measurement gives n/r in place of the carriers' density n. With one time between collisions, the factor r is 1 for a single parabolic band, and departs from it where bands are warped or where light and heavy carriers conduct together. The sums were taken on a mesh of 99×55×27. For each carrier, S is the sum of v²(−∂f/∂E) along an axis, in 1/mₑ, and A is that of the slopes times the band's curvature in the plane of two axes, in 1/mₑ². For a field along axis 3, r₃ = A₁₂/(S₁S₂), and likewise for the others. None is given where the carriers would have to move along an axis with a mass over 3, since they would hop. A time that changes with energy would raise r. The fit and these sums took 10 s on 16 CPUs (Intel Xeon @ 2.80GHz).

For holes, axes 1, 2 and 3 lie along [−1 0 0], [0 1 0] and [1 0 2].

| T (K) | Per cm³ | S₁ | S₂ | S₃ | A₂₃ | A₁₃ | A₁₂ | r₃ |
| --- | --- | --- | --- | --- | --- | --- | --- | --- |
| 300 | 10¹⁷ | 0.6047 | 0.5074 | 0.07102 | 0.03555 | 0.04693 | 0.3497 | 1.14 |
| 300 | 10¹⁹ | 0.6063 | 0.5089 | 0.06800 | 0.03420 | 0.04538 | 0.3528 | 1.14 |
| 300 | 10²⁰ | 0.6187 | 0.5222 | 0.04694 | 0.02445 | 0.03417 | 0.3832 | 1.19 |
| 600 | 10¹⁷ | 0.4766 | 0.4062 | 0.02997 | 0.009766 | 0.01635 | 0.3328 | 1.72 |
| 600 | 10¹⁹ | 0.4753 | 0.4052 | 0.02959 | 0.009523 | 0.01606 | 0.3327 | 1.73 |
| 600 | 10²⁰ | 0.4638 | 0.3960 | 0.02661 | 0.007551 | 0.01371 | 0.3303 | 1.80 |
| 900 | 10¹⁷ | 0.3397 | 0.2870 | 0.02022 | 0.002850 | 0.007010 | 0.2381 | 2.44 |
| 900 | 10¹⁹ | 0.3388 | 0.2862 | 0.02013 | 0.002785 | 0.006927 | 0.2375 | 2.45 |
| 900 | 10²⁰ | 0.3307 | 0.2792 | 0.01938 | 0.002240 | 0.006226 | 0.2325 | 2.52 |

For electrons, axes 1, 2 and 3 lie along [−1 0 0], [0 1 0] and [−1 0 −2].

| T (K) | Per cm³ | S₁ | S₂ | S₃ | A₂₃ | A₁₃ | A₁₂ | r₃ |
| --- | --- | --- | --- | --- | --- | --- | --- | --- |
| 300 | 10¹⁷ | 1.585 | 1.239 | 0.2401 | 0.06911 | 0.2758 | 2.711 | 1.38 |
| 300 | 10¹⁹ | 1.581 | 1.236 | 0.2362 | 0.06797 | 0.2709 | 2.701 | 1.38 |
| 300 | 10²⁰ | 1.537 | 1.199 | 0.2037 | 0.05725 | 0.2301 | 2.558 | 1.39 |
| 600 | 10¹⁷ | 1.251 | 0.9335 | 0.1269 | 0.02571 | 0.1292 | 1.839 | 1.57 |
| 600 | 10¹⁹ | 1.248 | 0.9304 | 0.1258 | 0.02527 | 0.1277 | 1.830 | 1.58 |
| 600 | 10²⁰ | 1.218 | 0.9027 | 0.1161 | 0.02153 | 0.1152 | 1.752 | 1.59 |
| 900 | 10¹⁷ | 0.9808 | 0.7111 | 0.08083 | 0.01089 | 0.06625 | 1.304 | 1.87 |
| 900 | 10¹⁹ | 0.9787 | 0.7093 | 0.08040 | 0.01075 | 0.06568 | 1.300 | 1.87 |
| 900 | 10²⁰ | 0.9603 | 0.6937 | 0.07676 | 0.009487 | 0.06074 | 1.261 | 1.89 |

### Limits

A mass's error bar is its largest change when a tenth of the k-points is left out of the fit. That covers the sampling alone, and not the functional or the model. Along [1 0 2] the holes' mass is over 3, so their motion that way would be by hopping, and band transport's values along it aren't to be believed. Along [1 0 2] the electrons' mass is over 3, so their motion that way would be by hopping, and band transport's values along it aren't to be believed. Two of the electrons' bands meet within 0.1 eV of the edge. The series rounds such a crossing, which can move the mass by more than its error bar. Spin–orbit coupling is left out of S1, though heavy elements make up much of a band edge in the run that relaxed the cell, so that side's mass is uncertain. No Boltzmann mobility is given. It would need the static permittivity and the elastic constants of this cell from DFT. Whether the crystal can be doped is a question for its defects.

